# Simulated properties of YScAl16Hg2O28, polymorph F3

The nominal charges in YScAl16Hg2O28 are Y +3, Sc +3, Al +3, Hg +1 and O -2. A structure search gave the polymorphs and their orderings their names. “The learned potential” is the interatomic potential of that search. Our DFT code, like VASP, is a plane-wave DFT code. These logs supplement a report on the compound, whose other calculations supply the inputs that aren't derived here.

F3-1, one ordering of polymorph F3, as relaxed in r²SCAN+rVV10 with no U, in fractional coordinates:
P1; a 7.289, b 7.372, c 9.928, α 76.8, β 87.2, γ 82.2
Y 0.985 0.757 0.516
Sc 0.075 0.254 0.520
Al 0.829 0.964 0.057
Al 0.443 0.101 0.026
Al 0.949 0.662 0.831
Al 0.338 0.544 0.796
Al 0.575 0.721 0.034
Al 0.201 0.841 0.071
Al 0.709 0.419 0.786
Al 0.081 0.284 0.831
Al 0.296 0.453 0.073
Al 0.932 0.555 0.236
Al 0.442 0.236 0.629
Al 0.809 0.039 0.787
Al 0.066 0.143 0.231
Al 0.716 0.351 0.057
Al 0.217 0.917 0.800
Al 0.589 0.830 0.632
Hg 0.551 0.085 0.329
Hg 0.377 0.676 0.392
O 0.492 0.271 0.134
O 0.686 0.861 0.465
O 0.783 0.815 0.920
O 0.000 0.896 0.710
O 0.607 0.906 0.125
O 0.119 0.527 0.717
O 0.169 0.670 0.923
O 0.247 0.025 0.151
O 0.365 0.640 0.135
O 0.546 0.533 0.923
O 0.347 0.268 0.467
O 0.386 0.919 0.935
O 0.768 0.653 0.701
O 0.895 0.421 0.917
O 0.990 0.781 0.162
O 0.954 0.510 0.417
O 0.282 0.317 0.933
O 0.503 0.419 0.694
O 0.107 0.383 0.188
O 0.885 0.268 0.707
O 0.673 0.173 0.920
O 0.736 0.530 0.148
O 0.035 0.065 0.411
O 0.035 0.031 0.928
O 0.234 0.160 0.715
O 0.856 0.145 0.151
O 0.371 0.783 0.699
O 0.619 0.046 0.675
Y has 6 O at 2.25–2.45 Å; Sc has 5 O at 2.01–2.26 Å; Al has 4 to 6 O at 1.73–2.15 Å (uncounted ones from 2.18); Hg has 3 O at 2.05–2.99 Å (uncounted ones from 2.64).
By those neighbours, no two Y share an anion; no two Sc share an anion; the Al polyhedra share corners, edges and faces with one another and form sheets; the Hg polyhedra share corners with one another and form chains. All the bonds between cations and anions together form a three-dimensional network.

A calculation below may use another cell or other axes, or relax the structure again.

## Charges and bonding of YScAl16Hg2O28 in polymorph F3

Values are for ordering F3-1 (P1) alone. It stands for 100% of this polymorph's weight at 300 K, which includes any orderings that have no DFT of their own.

Bader's analysis divides space at the surfaces across which the electron density has no gradient, so that each nucleus has a basin. The basins were found in the density of all electrons, rebuilt from the projector-augmented waves, with the weights of Yu and Trinkle in critic2. The smooth valence density was then added up in them, since a grid can't resolve the cusps at the nuclei.

The cell has 48 atoms, and these vectors in Å, which fix the axes x, y and z and all fractional coordinates: a₁ = (7.2891, -0.0030, 0.0048); a₂ = (1.0039, 7.3032, 0.0010); a₃ = (0.4859, 2.2138, 9.6662). The density is that of r²SCAN+rVV10 in VASP at 600 eV, on a 3×3×2 mesh of k-points, and is tabulated on a grid of 128×128×180 points.

```
       N       E                     dE             d eps       ncg     rms          rms(c)
DAV:   1    -0.550559996006E+03   -0.55056E+03   -0.11241E+01  5472   0.173E+01    0.604E+00
DAV:   2    -0.550454361046E+03    0.10563E+00   -0.68840E-01  6776   0.545E+00    0.527E+00
DAV:   3    -0.550439958389E+03    0.14403E-01   -0.14403E-01  6808   0.195E+00    0.247E+00
DAV:   4    -0.550439211949E+03    0.74644E-03   -0.32682E-02  6648   0.108E+00    0.798E-01
DAV:   5    -0.550438019002E+03    0.11929E-02   -0.77200E-03  6488   0.488E-01    0.218E-01
DAV:   6    -0.550438009565E+03    0.94365E-05   -0.10107E-03  5656   0.195E-01    0.136E-01
DAV:   7    -0.550437985541E+03    0.24025E-04   -0.15360E-04  5400   0.794E-02    0.334E-02
DAV:   8    -0.550437977548E+03    0.79928E-05   -0.15039E-05  3040   0.416E-02
   1 F= -.55043798E+03 E0= -.55043798E+03  d E =-.277155E-36
```

This is critic2's table, with the atoms in order of atomic number. Volumes are in bohr³, each of 0.14818 Å³. The last column has the valence electrons in each basin, and the columns cp, ncp and mult, which label the sites, aren't used. Nor are Pop and Lap, the sums of the whole density and its Laplacian, which the cusps spoil.

```
* Integrated atomic properties
# Integrable properties 1 to 4
# Id   cp   ncp   Name  Z   mult     Volume            Pop             Lap          electrons
  1    1    1      O    8   --   7.83977695E+01  9.54714547E+00 -8.78149266E-01  7.49450762E+00
  2    2    2      O    8   --   1.00794085E+02  9.36354217E+00 -1.17993974E+00  7.33143903E+00
  3    3    3      O    8   --   8.40314585E+01  9.70474021E+00  7.83119316E-02  7.68334490E+00
  4    4    4      O    8   --   8.62407551E+01  9.68579978E+00  3.57308915E+00  7.64642145E+00
  5    5    5      O    8   --   8.63292848E+01  9.65450417E+00  1.06700277E+00  7.62401205E+00
  6    6    6      O    8   --   8.73823072E+01  9.65559075E+00 -4.06050584E-01  7.63702930E+00
  7    7    7      O    8   --   8.18616337E+01  9.71838119E+00 -3.36769917E-02  7.70070230E+00
  8    8    8      O    8   --   9.05610196E+01  9.68075950E+00  1.83208835E-01  7.65223077E+00
  9    9    9      O    8   --   8.72522376E+01  9.68405463E+00  1.02954531E+00  7.62893644E+00
  10   10   10     O    8   --   8.17928464E+01  9.73138929E+00  1.35758979E-01  7.68665384E+00
  11   11   11     O    8   --   1.14202258E+02  9.42137305E+00 -1.66583109E-01  7.42145117E+00
  12   12   12     O    8   --   8.26398251E+01  9.69558477E+00 -1.23702773E-01  7.68289723E+00
  13   13   13     O    8   --   8.57939693E+01  9.65043410E+00  6.38049398E-02  7.63595779E+00
  14   14   14     O    8   --   8.14819325E+01  9.72312655E+00  4.38215599E-02  7.68458777E+00
  15   15   15     O    8   --   9.93236252E+01  9.72570262E+00 -6.13841143E-01  7.66773584E+00
  16   16   16     O    8   --   1.27980107E+02  9.52928245E+00 -1.44038954E+00  7.50826580E+00
  17   17   17     O    8   --   8.38253327E+01  9.71551209E+00 -6.37250569E-02  7.68228761E+00
  18   18   18     O    8   --   1.00961028E+02  9.69464905E+00  2.39855001E-01  7.66626332E+00
  19   19   19     O    8   --   1.00447971E+02  9.71765672E+00 -7.18753297E-03  7.66879122E+00
  20   20   20     O    8   --   9.22369442E+01  9.65728657E+00 -4.33237510E-03  7.63777105E+00
  21   21   21     O    8   --   8.13866680E+01  9.73401472E+00 -3.72074887E-01  7.69612639E+00
  22   22   22     O    8   --   1.08312507E+02  9.70678220E+00  1.31562686E-01  7.65838570E+00
  23   23   23     O    8   --   1.20631227E+02  9.51209482E+00  3.89629288E-01  7.50636416E+00
  24   24   24     O    8   --   7.98405797E+01  9.72680797E+00  1.35660914E-01  7.69532633E+00
  25   25   25     O    8   --   8.26040281E+01  9.66080387E+00  5.98641180E-02  7.63768276E+00
  26   26   26     O    8   --   9.16572818E+01  9.66857449E+00 -5.60662132E-02  7.65127101E+00
  27   27   27     O    8   --   9.84091645E+01  9.69840782E+00  2.28693043E-01  7.66739027E+00
  28   28   28     O    8   --   1.03714996E+02  9.70776157E+00 -4.45766210E-01  7.67196271E+00
  29   29   29     Al   13  --   2.15314691E+01  1.03727664E+01  1.55382547E-02  4.91933077E-01
  30   30   30     Al   13  --   2.19951403E+01  1.04466462E+01  2.89046687E-01  4.84817698E-01
  31   31   31     Al   13  --   2.17830079E+01  1.03013761E+01 -3.05659048E-01  4.89299010E-01
  32   32   32     Al   13  --   2.16984301E+01  1.03653724E+01 -1.71299228E-01  4.88214804E-01
  33   33   33     Al   13  --   2.22848543E+01  1.03741486E+01  1.31230481E-01  4.82094130E-01
  34   34   34     Al   13  --   2.16828250E+01  1.03398353E+01 -1.29540858E-01  4.96092882E-01
  35   35   35     Al   13  --   2.15406220E+01  1.03162134E+01  2.31300026E-04  4.89750533E-01
  36   36   36     Al   13  --   2.20092584E+01  1.02819025E+01 -2.84336124E-02  4.85425064E-01
  37   37   37     Al   13  --   2.27180594E+01  1.08915532E+01 -6.82087529E-01  4.91316152E-01
  38   38   38     Al   13  --   2.56677042E+01  1.03704933E+01 -7.79473097E-02  5.13784362E-01
  39   39   39     Al   13  --   2.54855048E+01  1.03811247E+01 -3.98260645E-01  5.24433776E-01
  40   40   40     Al   13  --   2.19580579E+01  1.03980897E+01  3.81483559E-02  4.90679490E-01
  41   41   41     Al   13  --   2.44496454E+01  1.03161650E+01  1.98268466E-03  5.18336842E-01
  42   42   42     Al   13  --   2.17051947E+01  1.04120774E+01  2.19463913E-01  4.86905308E-01
  43   43   43     Al   13  --   2.14612981E+01  1.04067985E+01  5.02348810E-02  4.86751495E-01
  44   44   44     Al   13  --   2.46924424E+01  1.03909300E+01 -1.56901199E-01  5.19923334E-01
  45   45   45     Sc   21  --   6.52520324E+01  1.82943943E+01 -5.52831578E-01  8.90834501E+00
  46   46   46     Y    39  --   9.04989543E+01  5.31331165E+01  2.99903419E-01  8.73963916E+00
  47   47   47     Hg   80  --   1.43949637E+02  7.74097943E+01  5.33867797E-03  1.89375589E+01
  48   48   48     Hg   80  --   2.10031917E+02  7.55648560E+01 -1.16480742E-01  1.99489030E+01
------------------------------------------------------------------------------------------------
  Sum                            3.47248890E+03  6.61139416E+02 -5.56017732E-12  2.78000000E+02
```

critic2 took 10.3 s, reading the grids included, with 16 threads (AMD EPYC).

The basins hold 278.000 of the cell's 278 valence electrons, and fill 514.57 of its 514.57 Å³. An atom's charge is the valence count that the calculation gives it, less the electrons N in its basin. Its radius is that of a sphere of the basin's volume.

| Site | Atoms | Fractional position | Valence | N | Charge (e) | Volume (Å³) | Radius (Å) |
| --- | --- | --- | --- | --- | --- | --- | --- |
| Y | 1 | 0.985 0.757 0.516 | 11 | 8.740 | +2.260 | 13.41 | 1.47 |
| Sc | 1 | 0.075 0.254 0.520 | 11 | 8.908 | +2.092 | 9.67 | 1.32 |
| Al1 | 1 | 0.829 0.964 0.057 | 3 | 0.492 | +2.508 | 3.19 | 0.91 |
| Al2 | 1 | 0.443 0.101 0.026 | 3 | 0.485 | +2.515 | 3.26 | 0.92 |
| Al3 | 1 | 0.949 0.662 0.831 | 3 | 0.489 | +2.511 | 3.23 | 0.92 |
| Al4 | 1 | 0.338 0.544 0.796 | 3 | 0.488 | +2.512 | 3.22 | 0.92 |
| Al5 | 1 | 0.575 0.721 0.034 | 3 | 0.482 | +2.518 | 3.30 | 0.92 |
| Al6 | 1 | 0.201 0.841 0.071 | 3 | 0.496 | +2.504 | 3.21 | 0.92 |
| Al7 | 1 | 0.709 0.419 0.786 | 3 | 0.490 | +2.510 | 3.19 | 0.91 |
| Al8 | 1 | 0.081 0.284 0.831 | 3 | 0.485 | +2.515 | 3.26 | 0.92 |
| Al9 | 1 | 0.296 0.453 0.073 | 3 | 0.491 | +2.509 | 3.37 | 0.93 |
| Al10 | 1 | 0.932 0.555 0.236 | 3 | 0.514 | +2.486 | 3.80 | 0.97 |
| Al11 | 1 | 0.442 0.236 0.629 | 3 | 0.524 | +2.476 | 3.78 | 0.97 |
| Al12 | 1 | 0.809 0.040 0.787 | 3 | 0.491 | +2.509 | 3.25 | 0.92 |
| Al13 | 1 | 0.066 0.143 0.231 | 3 | 0.518 | +2.482 | 3.62 | 0.95 |
| Al14 | 1 | 0.716 0.351 0.057 | 3 | 0.487 | +2.513 | 3.22 | 0.92 |
| Al15 | 1 | 0.217 0.917 0.800 | 3 | 0.487 | +2.513 | 3.18 | 0.91 |
| Al16 | 1 | 0.589 0.830 0.632 | 3 | 0.520 | +2.480 | 3.66 | 0.96 |
| Hg1 | 1 | 0.551 0.085 0.329 | 20 | 18.938 | +1.062 | 21.33 | 1.72 |
| Hg2 | 1 | 0.377 0.676 0.392 | 20 | 19.949 | +0.051 | 31.12 | 1.95 |
| O1 | 1 | 0.492 0.271 0.134 | 6 | 7.495 | -1.495 | 11.62 | 1.40 |
| O2 | 1 | 0.686 0.861 0.465 | 6 | 7.331 | -1.331 | 14.94 | 1.53 |
| O3 | 1 | 0.783 0.815 0.920 | 6 | 7.683 | -1.683 | 12.45 | 1.44 |
| O4 | 1 | 0.000 0.896 0.710 | 6 | 7.646 | -1.646 | 12.78 | 1.45 |
| O5 | 1 | 0.607 0.906 0.125 | 6 | 7.624 | -1.624 | 12.79 | 1.45 |
| O6 | 1 | 0.119 0.527 0.717 | 6 | 7.637 | -1.637 | 12.95 | 1.46 |
| O7 | 1 | 0.169 0.670 0.923 | 6 | 7.701 | -1.701 | 12.13 | 1.43 |
| O8 | 1 | 0.247 0.025 0.151 | 6 | 7.652 | -1.652 | 13.42 | 1.47 |
| O9 | 1 | 0.365 0.640 0.135 | 6 | 7.629 | -1.629 | 12.93 | 1.46 |
| O10 | 1 | 0.546 0.533 0.923 | 6 | 7.687 | -1.687 | 12.12 | 1.42 |
| O11 | 1 | 0.347 0.268 0.467 | 6 | 7.421 | -1.421 | 16.92 | 1.59 |
| O12 | 1 | 0.386 0.919 0.935 | 6 | 7.683 | -1.683 | 12.25 | 1.43 |
| O13 | 1 | 0.768 0.653 0.701 | 6 | 7.636 | -1.636 | 12.71 | 1.45 |
| O14 | 1 | 0.895 0.421 0.917 | 6 | 7.685 | -1.685 | 12.07 | 1.42 |
| O15 | 1 | 0.990 0.781 0.162 | 6 | 7.668 | -1.668 | 14.72 | 1.52 |
| O16 | 1 | 0.954 0.510 0.417 | 6 | 7.508 | -1.508 | 18.96 | 1.65 |
| O17 | 1 | 0.282 0.317 0.933 | 6 | 7.682 | -1.682 | 12.42 | 1.44 |
| O18 | 1 | 0.503 0.419 0.694 | 6 | 7.666 | -1.666 | 14.96 | 1.53 |
| O19 | 1 | 0.107 0.383 0.188 | 6 | 7.669 | -1.669 | 14.88 | 1.53 |
| O20 | 1 | 0.885 0.268 0.707 | 6 | 7.638 | -1.638 | 13.67 | 1.48 |
| O21 | 1 | 0.673 0.173 0.920 | 6 | 7.696 | -1.696 | 12.06 | 1.42 |
| O22 | 1 | 0.736 0.530 0.148 | 6 | 7.658 | -1.658 | 16.05 | 1.56 |
| O23 | 1 | 0.035 0.065 0.411 | 6 | 7.506 | -1.506 | 17.88 | 1.62 |
| O24 | 1 | 0.035 0.031 0.928 | 6 | 7.695 | -1.695 | 11.83 | 1.41 |
| O25 | 1 | 0.234 0.160 0.715 | 6 | 7.638 | -1.638 | 12.24 | 1.43 |
| O26 | 1 | 0.856 0.145 0.151 | 6 | 7.651 | -1.651 | 13.58 | 1.48 |
| O27 | 1 | 0.371 0.783 0.699 | 6 | 7.667 | -1.667 | 14.58 | 1.52 |
| O28 | 1 | 0.619 0.046 0.675 | 6 | 7.672 | -1.672 | 15.37 | 1.54 |

For an error bar the charges were found again in r²SCAN with lighter settings: 500 eV, a 2×2×2 mesh, a grid of 108×108×144 points and no rVV10.

```
* Integrated atomic properties
# Integrable properties 1 to 4
# Id   cp   ncp   Name  Z   mult     Volume            Pop             Lap          electrons
  1    1    1      O    8   --   7.83467738E+01  9.51209934E+00  3.07537814E-01  7.49332366E+00
  2    2    2      O    8   --   1.00572898E+02  9.50785600E+00 -3.51500535E-01  7.33026163E+00
  3    3    3      O    8   --   8.39173579E+01  9.67748829E+00 -1.14905174E-01  7.68126076E+00
  4    4    4      O    8   --   8.61142706E+01  9.69737681E+00  2.99144861E-01  7.64430617E+00
  5    5    5      O    8   --   8.62786317E+01  9.66228791E+00  8.27675290E-01  7.62200135E+00
  6    6    6      O    8   --   8.73459161E+01  9.70625302E+00 -3.35493112E-02  7.63559714E+00
  7    7    7      O    8   --   8.17082561E+01  9.73378792E+00  3.04682702E-01  7.69818883E+00
  8    8    8      O    8   --   9.05276291E+01  9.66630233E+00  5.09617761E-01  7.65062327E+00
  9    9    9      O    8   --   8.71832018E+01  9.62436307E+00  1.85602719E+00  7.62706654E+00
  10   10   10     O    8   --   8.16178574E+01  9.72064233E+00 -2.12016987E-01  7.68388178E+00
  11   11   11     O    8   --   1.13991773E+02  9.41695125E+00  2.19670500E-01  7.42096466E+00
  12   12   12     O    8   --   8.24837460E+01  9.70417933E+00 -5.09166727E-01  7.68023083E+00
  13   13   13     O    8   --   8.56920787E+01  9.67739447E+00  1.80036264E-01  7.63350764E+00
  14   14   14     O    8   --   8.13768387E+01  9.69244264E+00 -5.43518131E-02  7.68276191E+00
  15   15   15     O    8   --   9.92191141E+01  9.67955147E+00 -2.03551990E-01  7.66526731E+00
  16   16   16     O    8   --   1.27620193E+02  9.65473965E+00 -2.78709145E-01  7.50649080E+00
  17   17   17     O    8   --   8.36912799E+01  9.68065240E+00  6.28947146E-02  7.67977761E+00
  18   18   18     O    8   --   1.00864811E+02  9.69882088E+00  2.43200977E-01  7.66371815E+00
  19   19   19     O    8   --   1.00388192E+02  9.67520089E+00 -9.23467266E-02  7.66696232E+00
  20   20   20     O    8   --   9.22066484E+01  9.65397607E+00  1.42006466E-01  7.63683727E+00
  21   21   21     O    8   --   8.12596981E+01  9.67511473E+00 -2.99224479E-01  7.69414434E+00
  22   22   22     O    8   --   1.08292474E+02  9.64748995E+00  6.68145732E-01  7.65599456E+00
  23   23   23     O    8   --   1.20422197E+02  9.59004716E+00 -3.02112314E-01  7.50550293E+00
  24   24   24     O    8   --   7.97044613E+01  9.68934731E+00  1.40029108E-01  7.69306328E+00
  25   25   25     O    8   --   8.24315437E+01  9.66997103E+00  1.82129298E-01  7.63548779E+00
  26   26   26     O    8   --   9.15926437E+01  9.65428813E+00  1.48531118E-01  7.64888936E+00
  27   27   27     O    8   --   9.84168738E+01  9.68211534E+00  5.75265962E-01  7.66590248E+00
  28   28   28     O    8   --   1.03786300E+02  9.83471701E+00 -1.05175063E+00  7.66980286E+00
  29   29   29     Al   13  --   2.17005141E+01  1.03243201E+01 -1.18591270E-01  4.95418146E-01
  30   30   30     Al   13  --   2.22173244E+01  1.07219412E+01  2.44085585E-01  4.88949115E-01
  31   31   31     Al   13  --   2.19963621E+01  1.01653500E+01  3.00160369E-02  4.93154056E-01
  32   32   32     Al   13  --   2.18821626E+01  1.01778685E+01 -4.84300360E-02  4.91967195E-01
  33   33   33     Al   13  --   2.25202919E+01  1.10438811E+01 -6.10857781E-01  4.86378024E-01
  34   34   34     Al   13  --   2.18866657E+01  1.05775050E+01 -1.05258507E+00  5.00261017E-01
  35   35   35     Al   13  --   2.17378593E+01  1.03482399E+01 -1.70542644E-01  4.93432611E-01
  36   36   36     Al   13  --   2.22261193E+01  1.02271255E+01  8.28126101E-02  4.89405352E-01
  37   37   37     Al   13  --   2.29040047E+01  1.04501666E+01 -4.88674619E-01  4.94752479E-01
  38   38   38     Al   13  --   2.58141140E+01  1.07015667E+01  5.66294129E-01  5.17219904E-01
  39   39   39     Al   13  --   2.57014824E+01  1.02401438E+01 -1.55652763E-01  5.28238933E-01
  40   40   40     Al   13  --   2.21274612E+01  1.01883518E+01 -1.42423462E-02  4.94143116E-01
  41   41   41     Al   13  --   2.45733236E+01  1.03134259E+01  1.50280330E-01  5.21240856E-01
  42   42   42     Al   13  --   2.18782040E+01  1.05915290E+01 -5.64372847E-01  4.90458698E-01
  43   43   43     Al   13  --   2.16244069E+01  1.03629393E+01 -1.28898184E-01  4.89993195E-01
  44   44   44     Al   13  --   2.49000703E+01  1.03334510E+01  1.01837172E+00  5.23727621E-01
  45   45   45     Sc   21  --   6.52512766E+01  1.87358259E+01  7.44910034E-02  8.90730055E+00
  46   46   46     Y    39  --   9.06610945E+01  3.53340815E+01  1.23075371E-01  8.73933456E+00
  47   47   47     Hg   80  --   1.43930352E+02  7.29922607E+01  6.21104367E-01  1.89348091E+01
  48   48   48     Hg   80  --   2.09838024E+02  7.59025012E+01 -2.71513971E+00  1.99479537E+01
  49    --   --    ??   --  --   6.41236257E-02  4.72251930E-05 -5.95381232E-03  4.68835770E-05
------------------------------------------------------------------------------------------------
  Sum                            3.47248890E+03  6.40217979E+02 -2.10779484E-12  2.78000002E+02
```

critic2 took 6.1 s, reading the grids included, with 16 threads (AMD EPYC).

Then they were found with those settings in the hybrid HSE06.

```
       N       E                     dE             d eps       ncg     rms          rms(c)
DAV:   1    -0.423058526086E+03   -0.42306E+03   -0.51103E+00  3464   0.103E+01    0.151E+01
DAV:   2    -0.423108302807E+03   -0.49777E-01   -0.54510E-01  4684   0.389E+00    0.211E+01
DAV:   3    -0.423090425954E+03    0.17877E-01   -0.62986E-02  4340   0.140E+00    0.169E+01
DAV:   4    -0.423085557869E+03    0.48681E-02   -0.17017E-02  4224   0.624E-01    0.129E+01
DAV:   5    -0.423083177879E+03    0.23800E-02   -0.17491E-03  1720   0.310E-01    0.969E+00
DAV:   6    -0.423081714044E+03    0.14638E-02   -0.21493E-03  1916   0.359E-01    0.726E+00
DAV:   7    -0.423080871077E+03    0.84297E-03   -0.12051E-03  1628   0.342E-01    0.544E+00
DAV:   8    -0.423080467742E+03    0.40333E-03   -0.19966E-03  1648   0.340E-01    0.407E+00
DAV:   9    -0.423080234198E+03    0.23354E-03   -0.10019E-03  1396   0.334E-01    0.304E+00
DAV:  10    -0.423080173922E+03    0.60276E-04   -0.16124E-03  1508   0.309E-01    0.227E+00
DAV:  11    -0.423080140609E+03    0.33313E-04   -0.76971E-04  1336   0.301E-01    0.169E+00
DAV:  12    -0.423080137254E+03    0.33542E-05   -0.73628E-04  1360   0.263E-01    0.126E+00
DAV:  13    -0.423080154752E+03   -0.17498E-04   -0.63085E-04  1356   0.271E-01    0.932E-01
DAV:  14    -0.423080182903E+03   -0.28151E-04   -0.56487E-04  1320   0.227E-01
   1 F= -.42308018E+03 E0= -.42308018E+03  d E =-.555265E-83
```

```
* Integrated atomic properties
# Integrable properties 1 to 4
# Id   cp   ncp   Name  Z   mult     Volume            Pop             Lap          electrons
  1    1    1      O    8   --   7.84915375E+01  9.51535801E+00  2.92694925E-01  7.49687510E+00
  2    2    2      O    8   --   1.01102232E+02  9.52397222E+00 -3.30132850E-01  7.34754470E+00
  3    3    3      O    8   --   8.38360288E+01  9.67128219E+00 -1.14889507E-01  7.67451361E+00
  4    4    4      O    8   --   8.60925520E+01  9.69610900E+00  2.67256361E-01  7.64285883E+00
  5    5    5      O    8   --   8.63727751E+01  9.66040750E+00  7.50398089E-01  7.62026557E+00
  6    6    6      O    8   --   8.73332050E+01  9.70539770E+00 -2.94337596E-02  7.63456168E+00
  7    7    7      O    8   --   8.16322178E+01  9.72813370E+00  3.10285869E-01  7.69200620E+00
  8    8    8      O    8   --   9.05351751E+01  9.66290998E+00  5.37719870E-01  7.64748031E+00
  9    9    9      O    8   --   8.72170468E+01  9.62133052E+00  1.93491935E+00  7.62420605E+00
  10   10   10     O    8   --   8.15604413E+01  9.71620746E+00 -2.03599945E-01  7.67894281E+00
  11   11   11     O    8   --   1.14853547E+02  9.43952405E+00  1.71807445E-01  7.44440696E+00
  12   12   12     O    8   --   8.24250775E+01  9.69808546E+00 -4.86212631E-01  7.67368372E+00
  13   13   13     O    8   --   8.55960089E+01  9.67482557E+00  1.76103159E-01  7.63093546E+00
  14   14   14     O    8   --   8.13080654E+01  9.68602735E+00 -4.99510364E-02  7.67586170E+00
  15   15   15     O    8   --   9.91440738E+01  9.67384954E+00 -1.91973566E-01  7.65983649E+00
  16   16   16     O    8   --   1.28173089E+02  9.67019499E+00 -2.85961860E-01  7.52347589E+00
  17   17   17     O    8   --   8.36143203E+01  9.67441366E+00  6.58779888E-02  7.67304110E+00
  18   18   18     O    8   --   1.00803451E+02  9.69308383E+00  2.33924244E-01  7.65821569E+00
  19   19   19     O    8   --   1.00245852E+02  9.66821909E+00 -9.28704207E-02  7.66042968E+00
  20   20   20     O    8   --   9.21943956E+01  9.65301251E+00  1.41517979E-01  7.63588700E+00
  21   21   21     O    8   --   8.11843984E+01  9.66964562E+00 -2.62739475E-01  7.68816676E+00
  22   22   22     O    8   --   1.08292320E+02  9.64145883E+00  6.24034869E-01  7.65050807E+00
  23   23   23     O    8   --   1.20890098E+02  9.60625847E+00 -2.57853902E-01  7.52292988E+00
  24   24   24     O    8   --   7.96228145E+01  9.68373723E+00  1.32640774E-01  7.68690846E+00
  25   25   25     O    8   --   8.23850545E+01  9.66858678E+00  1.82891039E-01  7.63408959E+00
  26   26   26     O    8   --   9.15930830E+01  9.64965688E+00  1.49975780E-01  7.64454508E+00
  27   27   27     O    8   --   9.83360463E+01  9.67713883E+00  4.75593636E-01  7.66096413E+00
  28   28   28     O    8   --   1.03708242E+02  9.82771354E+00 -1.03158580E+00  7.66322000E+00
  29   29   29     Al   13  --   2.18034453E+01  1.03354171E+01 -1.09991147E-01  5.05913194E-01
  30   30   30     Al   13  --   2.23347347E+01  1.07332189E+01  2.34048582E-01  4.99592529E-01
  31   31   31     Al   13  --   2.21112204E+01  1.01767772E+01  2.79695378E-02  5.03932019E-01
  32   32   32     Al   13  --   2.19902088E+01  1.01892434E+01 -5.05743678E-02  5.02730433E-01
  33   33   33     Al   13  --   2.26466300E+01  1.10553255E+01 -5.63716849E-01  4.97165466E-01
  34   34   34     Al   13  --   2.19834060E+01  1.05882068E+01 -1.05477826E+00  5.10398148E-01
  35   35   35     Al   13  --   2.18419942E+01  1.03593811E+01 -1.65661534E-01  5.03966209E-01
  36   36   36     Al   13  --   2.23474389E+01  1.02385637E+01  8.27396983E-02  5.00217752E-01
  37   37   37     Al   13  --   2.30084809E+01  1.04604045E+01 -4.87382483E-01  5.04467711E-01
  38   38   38     Al   13  --   2.59639512E+01  1.07118491E+01  5.60259810E-01  5.27138892E-01
  39   39   39     Al   13  --   2.58263060E+01  1.02502312E+01 -1.45295290E-01  5.37984280E-01
  40   40   40     Al   13  --   2.22327556E+01  1.01993838E+01 -1.13689598E-02  5.04599425E-01
  41   41   41     Al   13  --   2.47168628E+01  1.03236472E+01  1.48835690E-01  5.31098730E-01
  42   42   42     Al   13  --   2.19774791E+01  1.06023767E+01 -5.70762874E-01  5.00724233E-01
  43   43   43     Al   13  --   2.17301642E+01  1.03743203E+01 -1.32250711E-01  5.00747544E-01
  44   44   44     Al   13  --   2.50002184E+01  1.03428278E+01  1.01419105E+00  5.32716195E-01
  45   45   45     Sc   21  --   6.45292153E+01  1.86826945E+01  8.27025939E-02  8.85450803E+00
  46   46   46     Y    39  --   9.03205623E+01  3.53106810E+01  1.14119867E-01  8.71621107E+00
  47   47   47     Hg   80  --   1.42236045E+02  7.29501104E+01  5.95287528E-01  1.88942424E+01
  48   48   48     Hg   80  --   2.09344630E+02  7.58768474E+01 -2.67880850E+00  1.99252876E+01
------------------------------------------------------------------------------------------------
  Sum                            3.47248890E+03  6.40218048E+02 -2.53708166E-12  2.78000002E+02
```

The error bar is the root of the sum of the squares of the two changes in each element's mean. It covers the settings and the choice between these two functionals, and not the choice of how to divide space.

| Element | First run (e) | Lighter settings (e) | HSE06 (e) | ± |
| --- | --- | --- | --- | --- |
| Y | +2.260 | +2.261 | +2.284 | 0.023 |
| Sc | +2.092 | +2.093 | +2.146 | 0.053 |
| Al | +2.504 | +2.500 | +2.490 | 0.011 |
| Hg | +0.557 | +0.559 | +0.590 | 0.032 |
| O | -1.626 | -1.624 | -1.623 | 0.002 |

Hirshfeld's rule divides space otherwise. It shares the density at each point among the atoms in proportion to their free, neutral densities, and usually gives smaller charges. Here it was applied to the smooth valence density of the first run.

```
* Integrated atomic properties
# Integrable properties 1 to 4
# Id   cp   ncp   Name  Z   mult     Volume            Pop             Lap          electrons
  1    1    1      O    8   --   4.63463965E+01  8.31027529E+00 -3.02825882E+00  6.24276116E+00
  2    2    2      O    8   --   5.75526190E+01  8.37417354E+00 -2.43401517E+00  6.33254625E+00
  3    3    3      O    8   --   4.57999945E+01  8.28235063E+00 -3.41743997E+00  6.24686436E+00
  4    4    4      O    8   --   4.75155200E+01  8.33151285E+00 -3.32043262E+00  6.28073432E+00
  5    5    5      O    8   --   4.99024302E+01  8.36371530E+00 -3.02769874E+00  6.31598028E+00
  6    6    6      O    8   --   4.85354544E+01  8.32106504E+00 -3.26853224E+00  6.29165581E+00
  7    7    7      O    8   --   4.45109235E+01  8.25721091E+00 -3.53619628E+00  6.22846407E+00
  8    8    8      O    8   --   4.94984008E+01  8.34365353E+00 -3.11252887E+00  6.29480025E+00
  9    9    9      O    8   --   4.97940035E+01  8.37473796E+00 -3.04553858E+00  6.30066717E+00
  10   10   10     O    8   --   4.51140893E+01  8.29918496E+00 -3.48440006E+00  6.24475936E+00
  11   11   11     O    8   --   6.15085065E+01  8.39549208E+00 -2.42791411E+00  6.38688122E+00
  12   12   12     O    8   --   4.57768535E+01  8.27827459E+00 -3.37668812E+00  6.25034580E+00
  13   13   13     O    8   --   4.68014827E+01  8.29833027E+00 -3.27476535E+00  6.26605932E+00
  14   14   14     O    8   --   4.51329671E+01  8.29337361E+00 -3.40712239E+00  6.23804318E+00
  15   15   15     O    8   --   5.05523481E+01  8.34545920E+00 -3.21991770E+00  6.26636845E+00
  16   16   16     O    8   --   6.16688934E+01  8.41179042E+00 -2.74485825E+00  6.38339052E+00
  17   17   17     O    8   --   4.56682423E+01  8.29200156E+00 -3.42484233E+00  6.24462992E+00
  18   18   18     O    8   --   5.14158529E+01  8.32461446E+00 -3.16056258E+00  6.27346641E+00
  19   19   19     O    8   --   5.08475521E+01  8.33122230E+00 -3.22707708E+00  6.26076318E+00
  20   20   20     O    8   --   4.93870729E+01  8.31484172E+00 -3.23691411E+00  6.28278416E+00
  21   21   21     O    8   --   4.46855014E+01  8.28366896E+00 -3.52824620E+00  6.23584864E+00
  22   22   22     O    8   --   5.41974524E+01  8.36137529E+00 -3.11781320E+00  6.29320233E+00
  23   23   23     O    8   --   6.00199111E+01  8.39578507E+00 -2.73664125E+00  6.38257656E+00
  24   24   24     O    8   --   4.41539486E+01  8.27431525E+00 -3.53578289E+00  6.23239127E+00
  25   25   25     O    8   --   4.55024866E+01  8.30295298E+00 -3.28308683E+00  6.26160573E+00
  26   26   26     O    8   --   4.90637009E+01  8.32156297E+00 -3.15024727E+00  6.28272530E+00
  27   27   27     O    8   --   5.08512395E+01  8.32686786E+00 -3.17704434E+00  6.27488384E+00
  28   28   28     O    8   --   5.10033254E+01  8.32129734E+00 -3.20813565E+00  6.26285144E+00
  29   29   29     Al   13  --   7.96981278E+01  1.25316916E+01  5.09355295E+00  2.67668011E+00
  30   30   30     Al   13  --   7.87747241E+01  1.26023239E+01  5.24998920E+00  2.66512778E+00
  31   31   31     Al   13  --   7.67051293E+01  1.24487463E+01  5.06265828E+00  2.66642506E+00
  32   32   32     Al   13  --   7.95078543E+01  1.25173558E+01  5.03966426E+00  2.66549142E+00
  33   33   33     Al   13  --   8.42807892E+01  1.25173554E+01  5.20080504E+00  2.64877302E+00
  34   34   34     Al   13  --   7.96091385E+01  1.24928783E+01  5.01857844E+00  2.67555250E+00
  35   35   35     Al   13  --   8.21514167E+01  1.24587971E+01  5.02166953E+00  2.65899065E+00
  36   36   36     Al   13  --   7.78473909E+01  1.24149957E+01  5.08765446E+00  2.64695479E+00
  37   37   37     Al   13  --   8.70649919E+01  1.30012128E+01  5.05858882E+00  2.62765548E+00
  38   38   38     Al   13  --   1.18697770E+02  1.23984689E+01  4.58715719E+00  2.57969134E+00
  39   39   39     Al   13  --   1.12134157E+02  1.24314568E+01  4.61194257E+00  2.61670275E+00
  40   40   40     Al   13  --   8.14577101E+01  1.25283837E+01  4.97654603E+00  2.64869184E+00
  41   41   41     Al   13  --   1.05939987E+02  1.23804199E+01  4.67234271E+00  2.62242330E+00
  42   42   42     Al   13  --   8.27814691E+01  1.25639394E+01  5.15556519E+00  2.66530346E+00
  43   43   43     Al   13  --   7.84961383E+01  1.25525355E+01  5.04876070E+00  2.66172016E+00
  44   44   44     Al   13  --   1.02577566E+02  1.24573378E+01  4.69138720E+00  2.62691196E+00
  45   45   45     Sc   21  --   1.51114519E+02  1.98140684E+01  4.23337490E+00  1.03978320E+01
  46   46   46     Y    39  --   1.80849075E+02  5.47797546E+01  4.92938390E+00  1.03607861E+01
  47   47   47     Hg   80  --   1.55903633E+02  7.78235497E+01  7.76415384E-01  1.93517062E+01
  48   48   48     Hg   80  --   1.84090141E+02  7.52930388E+01 -6.03335745E-01  1.96785295E+01
------------------------------------------------------------------------------------------------
  Sum                            3.47248890E+03  6.61139416E+02  2.01711425E-10  2.78000000E+02
```

critic2 took 29.9 s, reading the grids included, with 16 threads (AMD EPYC).

| Element | Valence | Mean N | Hirshfeld charge (e) | Bader charge (e) |
| --- | --- | --- | --- | --- |
| Y | 11 | 10.361 | +0.639 | +2.260 |
| Sc | 11 | 10.398 | +0.602 | +2.092 |
| Al | 3 | 2.647 | +0.353 | +2.504 |
| Hg | 20 | 19.515 | +0.485 | +0.557 |
| O | 6 | 6.281 | -0.281 | -1.626 |

The nominal charges are oxidation states that were assumed with the composition, and not calculated, so they need not be this structure's. Against them the mean Bader charges are Y +2.26 for +3 (75%), Sc +2.09 for +3 (70%), Al +2.50 for +3 (83%), Hg +0.56 for +1 (56%) and O -1.63 for -2 (81%).

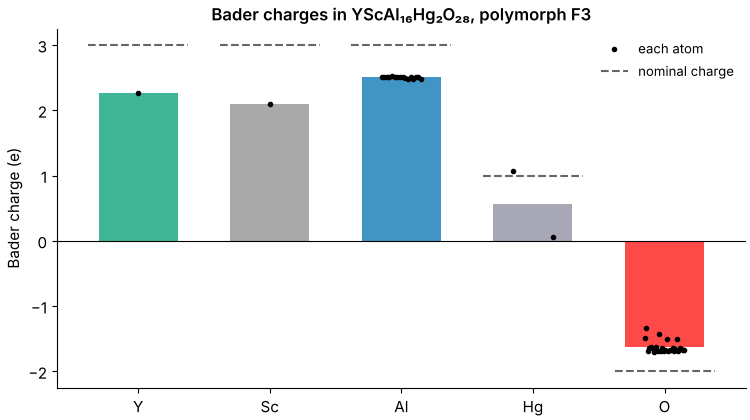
The Bader charge of each atom (dots) and each element's mean (bars), with the assumed nominal charges (dashed).

Neighbours are pairs with no third atom in the sphere that they span, and within 1.2 times either atom's nearest distance, with each distance scaled by the two covalent radii. A contact with under a fifth of the density of the densest one between the same elements is left out, as is one whose line dips twice. Along each pair's straight line the density of all electrons was interpolated, and its least value found. That lies close to the bond critical point of an unbent bond. It is low where closed shells touch, and higher where electrons are shared. Its place divides the distance into two radii.

| Pair | Distance (Å) | In the cell | Least density (e/Å³) | First radius (Å) | Second radius (Å) |
| --- | --- | --- | --- | --- | --- |
| Hg1–O2 | 2.053 | 1 | 0.778 | 1.11 | 0.94 |
| Hg1–O1 | 2.124 | 1 | 0.656 | 1.13 | 1.00 |
| Hg1–O11 | 2.453 | 1 | 0.316 | 1.30 | 1.15 |
| Sc–O23 | 2.013 | 1 | 0.621 | 1.01 | 1.01 |
| Sc–O16 | 2.035 | 1 | 0.589 | 1.02 | 1.02 |
| Sc–O11 | 2.037 | 1 | 0.602 | 1.02 | 1.02 |
| Sc–O25 | 2.221 | 1 | 0.371 | 1.09 | 1.13 |
| Sc–O20 | 2.264 | 1 | 0.326 | 1.11 | 1.15 |
| Al11–O11 | 1.735 | 1 | 0.731 | 0.75 | 0.99 |
| Al13–O8 | 1.739 | 1 | 0.706 | 0.75 | 0.99 |
| Al16–O27 | 1.741 | 1 | 0.703 | 0.75 | 0.99 |
| Al11–O18 | 1.743 | 1 | 0.694 | 0.75 | 0.99 |
| Al16–O2 | 1.750 | 1 | 0.699 | 0.75 | 1.00 |
| Al13–O26 | 1.758 | 1 | 0.668 | 0.76 | 1.00 |
| Al13–O23 | 1.761 | 1 | 0.670 | 0.76 | 1.00 |
| Al10–O15 | 1.763 | 1 | 0.658 | 0.76 | 1.00 |
| Al11–O28 | 1.763 | 1 | 0.655 | 0.76 | 1.00 |
| Al16–O13 | 1.763 | 1 | 0.664 | 0.74 | 1.02 |
| Al10–O22 | 1.764 | 1 | 0.661 | 0.74 | 1.02 |
| Al10–O16 | 1.767 | 1 | 0.661 | 0.74 | 1.02 |
| Al9–O9 | 1.775 | 1 | 0.659 | 0.75 | 1.03 |
| Al16–O28 | 1.782 | 1 | 0.628 | 0.75 | 1.03 |
| Al1–O5 | 1.786 | 1 | 0.646 | 0.75 | 1.04 |
| Al13–O19 | 1.786 | 1 | 0.617 | 0.75 | 1.04 |
| Al6–O9 | 1.790 | 1 | 0.635 | 0.75 | 1.04 |
| Al11–O25 | 1.792 | 1 | 0.608 | 0.75 | 1.04 |
| Al10–O19 | 1.793 | 1 | 0.607 | 0.75 | 1.04 |
| Al7–O18 | 1.794 | 1 | 0.610 | 0.75 | 1.04 |
| Al14–O22 | 1.795 | 1 | 0.615 | 0.75 | 1.04 |
| Al6–O8 | 1.799 | 1 | 0.608 | 0.76 | 1.04 |
| Al9–O19 | 1.801 | 1 | 0.593 | 0.76 | 1.04 |
| Al14–O26 | 1.801 | 1 | 0.601 | 0.76 | 1.04 |
| Al6–O15 | 1.803 | 1 | 0.596 | 0.76 | 1.05 |
| Al12–O28 | 1.813 | 1 | 0.572 | 0.76 | 1.05 |
| Al15–O27 | 1.813 | 1 | 0.580 | 0.76 | 1.05 |
| Al4–O18 | 1.819 | 1 | 0.571 | 0.76 | 1.06 |
| Al15–O25 | 1.822 | 1 | 0.563 | 0.77 | 1.06 |
| Al1–O15 | 1.826 | 1 | 0.561 | 0.77 | 1.06 |
| Al1–O26 | 1.831 | 1 | 0.555 | 0.77 | 1.06 |
| Al12–O20 | 1.836 | 1 | 0.562 | 0.77 | 1.06 |
| Al7–O13 | 1.837 | 1 | 0.544 | 0.77 | 1.07 |
| Al5–O5 | 1.841 | 1 | 0.554 | 0.77 | 1.07 |
| Al4–O6 | 1.844 | 1 | 0.556 | 0.77 | 1.07 |
| Al4–O27 | 1.845 | 1 | 0.535 | 0.77 | 1.07 |
| Al9–O1 | 1.846 | 1 | 0.536 | 0.78 | 1.07 |
| Al7–O20 | 1.850 | 1 | 0.537 | 0.78 | 1.07 |
| Al2–O5 | 1.861 | 1 | 0.531 | 0.78 | 1.08 |
| Al8–O25 | 1.865 | 1 | 0.506 | 0.78 | 1.08 |
| Al12–O4 | 1.868 | 1 | 0.517 | 0.78 | 1.08 |
| Al3–O3 | 1.870 | 1 | 0.511 | 0.79 | 1.08 |
| Al3–O14 | 1.872 | 1 | 0.505 | 0.79 | 1.09 |
| Al8–O14 | 1.872 | 1 | 0.503 | 0.79 | 1.09 |
| Al15–O12 | 1.873 | 1 | 0.502 | 0.79 | 1.09 |
| Al5–O9 | 1.875 | 1 | 0.505 | 0.79 | 1.09 |
| Al2–O12 | 1.877 | 1 | 0.497 | 0.79 | 1.09 |
| Al14–O1 | 1.879 | 1 | 0.495 | 0.79 | 1.09 |
| Al8–O17 | 1.890 | 1 | 0.481 | 0.79 | 1.10 |
| Al5–O22 | 1.891 | 1 | 0.476 | 0.79 | 1.10 |
| Al12–O3 | 1.891 | 1 | 0.487 | 0.79 | 1.10 |
| Al14–O14 | 1.892 | 1 | 0.472 | 0.79 | 1.10 |
| Al15–O4 | 1.895 | 1 | 0.481 | 0.80 | 1.10 |
| Al2–O1 | 1.901 | 1 | 0.471 | 0.78 | 1.12 |
| Al3–O7 | 1.901 | 1 | 0.473 | 0.78 | 1.12 |
| Al3–O13 | 1.903 | 1 | 0.459 | 0.80 | 1.10 |
| Al2–O8 | 1.905 | 1 | 0.456 | 0.80 | 1.10 |
| Al6–O12 | 1.907 | 1 | 0.473 | 0.78 | 1.13 |
| Al9–O17 | 1.907 | 1 | 0.468 | 0.78 | 1.13 |
| Al7–O14 | 1.921 | 1 | 0.454 | 0.79 | 1.13 |
| Al2–O17 | 1.926 | 1 | 0.439 | 0.79 | 1.14 |
| Al3–O4 | 1.932 | 1 | 0.439 | 0.79 | 1.14 |
| Al8–O6 | 1.935 | 1 | 0.438 | 0.79 | 1.14 |
| Al5–O3 | 1.954 | 1 | 0.404 | 0.80 | 1.15 |
| Al8–O24 | 1.957 | 1 | 0.409 | 0.80 | 1.15 |
| Al3–O6 | 1.961 | 1 | 0.414 | 0.80 | 1.16 |
| Al8–O20 | 1.963 | 1 | 0.407 | 0.80 | 1.16 |
| Al1–O24 | 1.970 | 1 | 0.390 | 0.81 | 1.16 |
| Al12–O21 | 1.972 | 1 | 0.393 | 0.81 | 1.16 |
| Al4–O17 | 1.978 | 1 | 0.389 | 0.81 | 1.17 |
| Al5–O12 | 1.984 | 1 | 0.378 | 0.81 | 1.17 |
| Al5–O10 | 1.994 | 1 | 0.371 | 0.82 | 1.18 |
| Al1–O3 | 1.996 | 1 | 0.370 | 0.82 | 1.18 |
| Al14–O10 | 1.998 | 1 | 0.370 | 0.82 | 1.18 |
| Al2–O21 | 2.001 | 1 | 0.364 | 0.82 | 1.18 |
| Al4–O10 | 2.004 | 1 | 0.361 | 0.82 | 1.18 |
| Al4–O7 | 2.012 | 1 | 0.357 | 0.82 | 1.19 |
| Al15–O7 | 2.012 | 1 | 0.353 | 0.82 | 1.19 |
| Al7–O10 | 2.019 | 1 | 0.352 | 0.83 | 1.19 |
| Al15–O24 | 2.019 | 1 | 0.349 | 0.83 | 1.19 |
| Al7–O21 | 2.030 | 1 | 0.340 | 0.83 | 1.20 |
| Al1–O21 | 2.058 | 1 | 0.318 | 0.84 | 1.21 |
| Al6–O24 | 2.059 | 1 | 0.316 | 0.84 | 1.21 |
| Al9–O7 | 2.062 | 1 | 0.310 | 0.85 | 1.22 |
| Al14–O21 | 2.147 | 1 | 0.256 | 0.86 | 1.29 |
| Al6–O7 | 2.181 | 1 | 0.234 | 0.87 | 1.31 |
| Al12–O24 | 2.193 | 1 | 0.234 | 0.88 | 1.32 |
| Al9–O10 | 2.345 | 1 | 0.172 | 0.94 | 1.41 |
| Y–O2 | 2.248 | 1 | 0.444 | 1.17 | 1.08 |
| Y–O16 | 2.298 | 1 | 0.398 | 1.19 | 1.10 |
| Y–O23 | 2.338 | 1 | 0.358 | 1.22 | 1.12 |
| Y–O4 | 2.392 | 1 | 0.322 | 1.22 | 1.17 |
| Y–O13 | 2.421 | 1 | 0.300 | 1.23 | 1.19 |
| Y–O6 | 2.453 | 1 | 0.278 | 1.25 | 1.20 |
| Al15–Al6 | 2.612 | 1 | 0.205 | 1.54 | 1.07 |
| Al1–Al12 | 2.616 | 1 | 0.194 | 1.10 | 1.52 |
| Al14–Al7 | 2.619 | 1 | 0.202 | 1.10 | 1.52 |
| Al4–Al9 | 2.689 | 1 | 0.185 | 1.53 | 1.16 |
| Y–Hg2 | 3.093 | 1 | 0.166 | 1.42 | 1.67 |
| Y–Al3 | 3.050 | 1 | 0.127 | 1.49 | 1.56 |

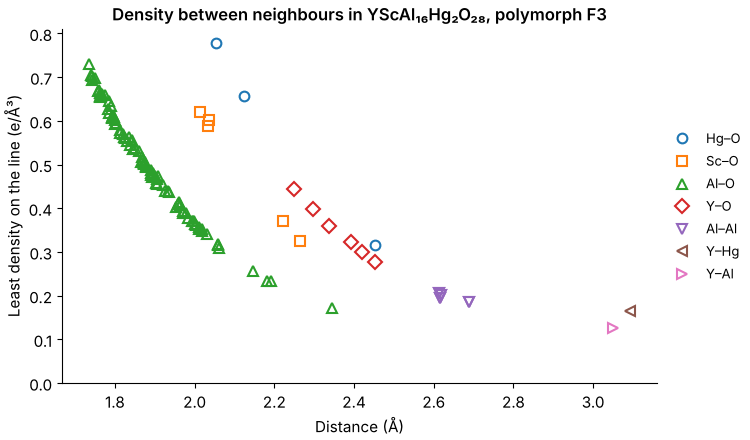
The least electron density on the straight line between each pair of neighbours, against their distance.

This is the density in e/Å³ along the densest contact of each pair of elements, against the share of the way from the first atom to the second.

| Share | Hg–O, 2.05 Å | Sc–O, 2.01 Å | Al–O, 1.73 Å | Y–O, 2.25 Å | Al–Al, 2.61 Å | Y–Hg, 3.09 Å | Y–Al, 3.05 Å |
| --- | --- | --- | --- | --- | --- | --- | --- |
| 0.15 | 70.8 | 11.4 | 27.9 | 26.3 | 7.55 | 6.54 | 6.79 |
| 0.20 | 23.3 | 7.2 | 12.1 | 7.22 | 1.94 | 3.31 | 3.31 |
| 0.25 | 12.3 | 5.13 | 4.95 | 4.02 | 0.579 | 1.71 | 1.7 |
| 0.30 | 6.57 | 3.16 | 2.11 | 2.58 | 0.274 | 0.792 | 0.772 |
| 0.35 | 3.41 | 1.82 | 1.07 | 1.56 | 0.214 | 0.372 | 0.35 |
| 0.40 | 1.85 | 1.06 | 0.761 | 0.917 | 0.206 | 0.209 | 0.187 |
| 0.45 | 1.13 | 0.716 | 0.75 | 0.581 | 0.206 | 0.166 | 0.135 |
| 0.50 | 0.835 | 0.621 | 0.893 | 0.453 | 0.208 | 0.184 | 0.127 |
| 0.55 | 0.783 | 0.695 | 1.16 | 0.468 | 0.209 | 0.245 | 0.136 |
| 0.60 | 0.913 | 0.923 | 1.57 | 0.607 | 0.21 | 0.365 | 0.15 |
| 0.65 | 1.24 | 1.34 | 2.17 | 0.902 | 0.22 | 0.613 | 0.166 |
| 0.70 | 1.82 | 2.03 | 3.02 | 1.44 | 0.28 | 1.17 | 0.19 |
| 0.75 | 2.74 | 3.09 | 4.18 | 2.34 | 0.583 | 2.58 | 0.285 |
| 0.80 | 4.09 | 4.61 | 5.63 | 3.78 | 1.94 | 6.46 | 0.824 |
| 0.85 | 5.82 | 6.55 | 7.64 | 5.75 | 7.55 | 16.2 | 3.79 |

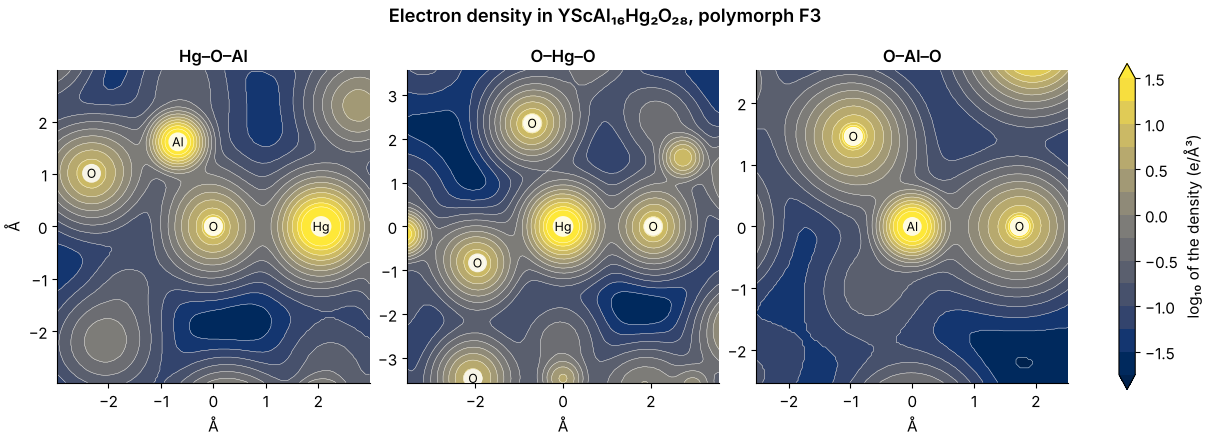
The density of all electrons in planes through Hg–O–Al, O–Hg–O and O–Al–O, with contours a quarter of a decade apart. Atoms within 0.35 Å of a plane are labelled.

The electron localisation function, ELF, is near 1 where electrons pair, 0.5 in a uniform gas, and near 0 between closed shells. It was found from the smooth valence orbitals on a grid of 48×48×60 points, so it is only qualitative near a nucleus, and means nothing inside the cores. These are its values along the same lines.

| Share | Hg–O | Sc–O | Al–O | Y–O | Al–Al | Y–Hg | Y–Al |
| --- | --- | --- | --- | --- | --- | --- | --- |
| 0.25 | 0.59 | 0.84 | 0.20 | 0.71 | 0.06 | 0.71 | 0.65 |
| 0.30 | 0.54 | 0.82 | 0.37 | 0.68 | 0.10 | 0.61 | 0.48 |
| 0.35 | 0.45 | 0.66 | 0.55 | 0.59 | 0.14 | 0.35 | 0.21 |
| 0.40 | 0.33 | 0.39 | 0.68 | 0.42 | 0.15 | 0.13 | 0.06 |
| 0.45 | 0.23 | 0.19 | 0.76 | 0.24 | 0.15 | 0.12 | 0.04 |
| 0.50 | 0.20 | 0.19 | 0.81 | 0.16 | 0.15 | 0.29 | 0.05 |
| 0.55 | 0.27 | 0.37 | 0.84 | 0.24 | 0.15 | 0.44 | 0.06 |
| 0.60 | 0.48 | 0.62 | 0.86 | 0.48 | 0.14 | 0.44 | 0.08 |
| 0.65 | 0.70 | 0.79 | 0.86 | 0.73 | 0.12 | 0.40 | 0.09 |
| 0.70 | 0.79 | 0.84 | 0.84 | 0.83 | 0.09 | 0.41 | 0.08 |
| 0.75 | 0.79 | 0.83 | 0.79 | 0.84 | 0.05 | 0.48 | 0.06 |

| Pair | Mean ELF where the density is least |
| --- | --- |
| Hg–O | 0.18 |
| Sc–O | 0.16 |
| Al–O | 0.67 |
| Y–O | 0.13 |
| Al–Al | 0.14 |
| Y–Hg | 0.14 |
| Y–Al | 0.04 |

Only the outer shell of Al counts in this ELF, which raises it beside that element even where a bond is ionic. A high value there doesn't show covalent bonding.

Its maxima above 0.6 that lie over 0.45 Å from every nucleus mark bonding pairs, lone pairs, or the closed outer shell of an anion or a cation. One this close to a heavy atom can lie inside its core. In a void with almost no density the function is unreliable. Those over 0.5 Å beyond the nearest atom's covalent radius aren't listed. This is the highest beside each site.

| Nearest site | ELF | Fractional position | Distance (Å) | Next nearest | Its distance (Å) |
| --- | --- | --- | --- | --- | --- |
| Sc | 0.90 | 0.083 0.312 0.550 | 0.58 | O16 | 1.90 |
| O1 | 0.88 | 0.417 0.333 0.133 | 0.66 | Al9 | 1.23 |
| O7 | 0.88 | 0.083 0.667 0.900 | 0.68 | Al3 | 1.23 |
| O25 | 0.87 | 0.312 0.188 0.700 | 0.63 | Al11 | 1.19 |
| O3 | 0.87 | 0.708 0.792 0.950 | 0.63 | Al5 | 1.33 |
| O21 | 0.87 | 0.583 0.167 0.933 | 0.67 | Al2 | 1.40 |
| O17 | 0.87 | 0.208 0.292 0.900 | 0.70 | Al8 | 1.20 |
| O2 | 0.87 | 0.688 0.792 0.433 | 0.66 | Al16 | 2.13 |
| O14 | 0.87 | 0.833 0.396 0.967 | 0.66 | Al14 | 1.23 |
| O12 | 0.87 | 0.458 0.854 0.950 | 0.66 | Al5 | 1.37 |
| O24 | 0.87 | 0.042 0.125 0.917 | 0.68 | Al8 | 1.34 |
| O26 | 0.87 | 0.938 0.146 0.183 | 0.69 | Al13 | 1.07 |
| O6 | 0.87 | 0.208 0.542 0.733 | 0.71 | Al4 | 1.16 |
| O13 | 0.87 | 0.708 0.729 0.683 | 0.66 | Al16 | 1.12 |
| O28 | 0.87 | 0.688 0.042 0.717 | 0.66 | Al12 | 1.16 |
| O27 | 0.87 | 0.312 0.833 0.733 | 0.66 | Al15 | 1.16 |
| O11 | 0.87 | 0.354 0.333 0.417 | 0.62 | Al11 | 2.17 |
| O15 | 0.87 | 0.979 0.688 0.183 | 0.69 | Al10 | 1.09 |
| O20 | 0.87 | 0.812 0.333 0.717 | 0.69 | Al7 | 1.21 |
| O5 | 0.87 | 0.583 0.896 0.183 | 0.59 | Al2 | 2.10 |
| O10 | 0.87 | 0.562 0.604 0.950 | 0.67 | Al5 | 1.34 |
| O19 | 0.87 | 0.042 0.458 0.200 | 0.71 | Al10 | 1.10 |
| O18 | 0.87 | 0.583 0.417 0.717 | 0.63 | Al7 | 1.18 |
| O8 | 0.87 | 0.312 0.062 0.117 | 0.63 | Al2 | 1.29 |
| O9 | 0.87 | 0.292 0.708 0.117 | 0.68 | Al6 | 1.12 |
| O4 | 0.87 | 0.938 0.958 0.733 | 0.67 | Al12 | 1.21 |
| O22 | 0.87 | 0.729 0.458 0.117 | 0.68 | Al14 | 1.11 |
| O16 | 0.86 | 0.917 0.562 0.450 | 0.59 | Y | 1.84 |
| O23 | 0.85 | 0.062 0.083 0.350 | 0.62 | Al13 | 1.16 |
| Y | 0.78 | 0.979 0.771 0.450 | 0.64 | O16 | 2.05 |
| Hg1 | 0.61 | 0.562 0.125 0.283 | 0.49 | O1 | 1.68 |
| Hg2 | 0.60 | 0.396 0.646 0.350 | 0.52 | O9 | 2.17 |

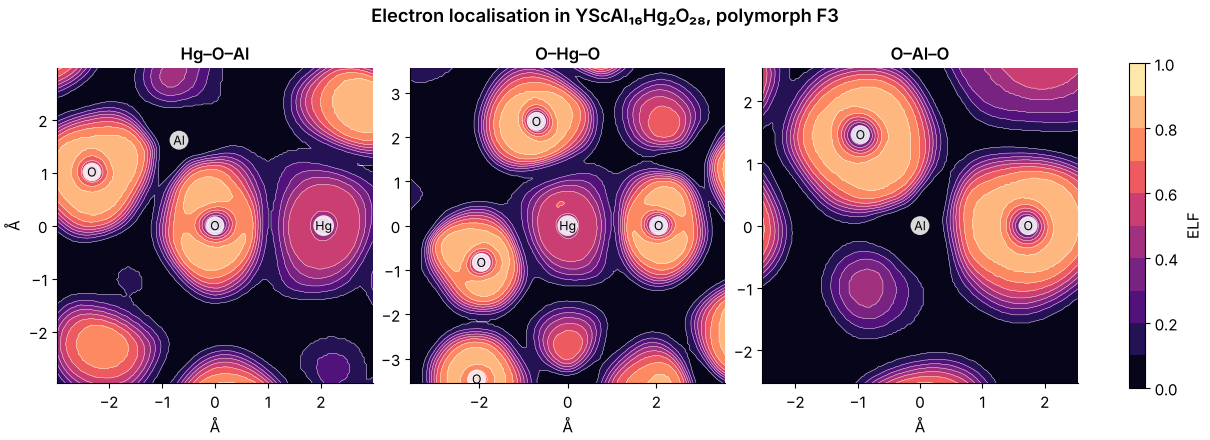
The electron localisation function of the valence electrons in planes through Hg–O–Al, O–Hg–O and O–Al–O. Atoms within 0.35 Å of a plane are labelled, and values inside their cores mean nothing. Any specks or ragged edges where the density is low are numerical noise.

VASP averages an electron's electrostatic energy in the smooth density over a small sphere round each nucleus. Between atoms of one element, a lower energy tends to bind the core electrons more tightly. It isn't a core level, which also feels exchange and correlation, and the true shape of the atom's own shells inside its sphere. So calculated core levels can split by more or less. These are VASP's values in eV, with the atoms in order of atomic number.

```
 average (electrostatic) potential at core
       1-117.9818       2-117.4817       3-117.5127       4-117.4881       5-116.5542
       6-117.1239       7-117.8825       8-117.1095       9-116.8349      10-117.4931
      11-116.7552      12-117.3781      13-117.6745      14-117.7723      15-117.6452
      16-117.1164      17-117.7181      18-117.6736      19-117.7620      20-117.4643
      21-117.6786      22-117.1442      23-117.2191      24-117.7393      25-117.9315
      26-117.4198      27-117.5963      28-117.9043      29 -75.6958      30 -75.7233
      31 -75.9103      32 -75.9703      33 -75.6042      34 -75.7142      35 -75.9638
      36 -76.0120      37 -76.0010      38 -75.5721      39 -75.5528      40 -76.0479
      41 -75.4028      42 -75.8577      43 -75.9761      44 -75.6743      45-101.0841
      46 -37.7603      47 -93.8803      48 -92.8497
```

| Site | Energy at the core (eV) | Below the element's mean (eV) | Madelung potential of the Bader charges (V) | Of the nominal charges (V) |
| --- | --- | --- | --- | --- |
| Y | -37.760 | 0.00 | -22.22 | -28.46 |
| Sc | -101.084 | 0.00 | -23.25 | -31.68 |
| Al1 | -75.696 | -0.10 | -29.35 | -35.92 |
| Al2 | -75.723 | -0.07 | -29.80 | -36.91 |
| Al3 | -75.910 | +0.12 | -28.84 | -34.41 |
| Al4 | -75.970 | +0.18 | -28.64 | -33.92 |
| Al5 | -75.604 | -0.19 | -30.23 | -36.56 |
| Al6 | -75.714 | -0.08 | -29.19 | -34.84 |
| Al7 | -75.964 | +0.17 | -28.87 | -34.63 |
| Al8 | -76.012 | +0.22 | -28.94 | -34.46 |
| Al9 | -76.001 | +0.21 | -29.58 | -36.37 |
| Al10 | -75.572 | -0.22 | -30.57 | -37.17 |
| Al11 | -75.553 | -0.24 | -29.47 | -35.95 |
| Al12 | -76.048 | +0.26 | -28.64 | -34.33 |
| Al13 | -75.403 | -0.39 | -30.32 | -37.48 |
| Al14 | -75.858 | +0.07 | -29.67 | -36.89 |
| Al15 | -75.976 | +0.18 | -28.91 | -34.28 |
| Al16 | -75.674 | -0.12 | -29.31 | -36.35 |
| Hg1 | -93.880 | +0.52 | -14.25 | -17.43 |
| Hg2 | -92.850 | -0.52 | -4.03 | -9.94 |
| O1 | -117.982 | +0.52 | +19.28 | +22.81 |
| O2 | -117.482 | +0.02 | +14.65 | +20.01 |
| O3 | -117.513 | +0.05 | +23.63 | +27.83 |
| O4 | -117.488 | +0.02 | +22.23 | +27.44 |
| O5 | -116.554 | -0.91 | +20.30 | +23.80 |
| O6 | -117.124 | -0.34 | +21.57 | +27.14 |
| O7 | -117.882 | +0.42 | +24.18 | +28.63 |
| O8 | -117.109 | -0.36 | +21.81 | +25.96 |
| O9 | -116.835 | -0.63 | +20.60 | +25.58 |
| O10 | -117.493 | +0.03 | +22.96 | +26.73 |
| O11 | -116.755 | -0.71 | +15.65 | +21.77 |
| O12 | -117.378 | -0.09 | +23.57 | +27.79 |
| O13 | -117.674 | +0.21 | +22.71 | +27.57 |
| O14 | -117.772 | +0.31 | +24.39 | +28.69 |
| O15 | -117.645 | +0.18 | +22.89 | +27.43 |
| O16 | -117.116 | -0.35 | +17.36 | +23.81 |
| O17 | -117.718 | +0.25 | +23.69 | +27.68 |
| O18 | -117.674 | +0.21 | +23.46 | +28.68 |
| O19 | -117.762 | +0.30 | +22.65 | +26.69 |
| O20 | -117.464 | 0.00 | +22.01 | +27.35 |
| O21 | -117.679 | +0.21 | +23.60 | +27.24 |
| O22 | -117.144 | -0.32 | +21.32 | +25.02 |
| O23 | -117.219 | -0.25 | +17.89 | +23.80 |
| O24 | -117.739 | +0.27 | +23.92 | +28.24 |
| O25 | -117.931 | +0.47 | +23.57 | +29.22 |
| O26 | -117.420 | -0.05 | +22.41 | +25.68 |
| O27 | -117.596 | +0.13 | +23.46 | +28.70 |
| O28 | -117.904 | +0.44 | +23.69 | +27.87 |

The Madelung potentials are Ewald sums over point charges at the other nuclei. A higher one binds electrons more tightly, but it leaves out the atom's own charge and the shapes of its neighbours, so it need not follow small shifts. Their energy, E = ½ Σ qV, is -23.84 eV per atom with the Bader charges and -35.39 with the nominal ones.

## Thermal expansion and heat capacity of polymorph F3

The phonons here are calculated in the learned interatomic potential that was used for the structure search.

A harmonic crystal doesn't expand. A real one does because its frequencies change with strain, so that straining it can lower the phonons' free energy at the cost of some elastic energy. Two routes are taken. The first expands to first order about the static structure, which gives every direction. The second finds the least of the free energy over several volumes, which also gives the bulk modulus against temperature, but it keeps the static shape of the cell at each volume. Neither includes the change of frequency that the phonons' own amplitudes bring.

Polymorph F3's values are those of ordering F3-1 (P1, 48 atoms) alone. It stands for 100% of the weight at 300 K, which is its own and that of any other orderings that weren't calculated and are assigned to it. It is periodic, so disorder among the sites isn't included.

### Polymorph F3

The ordering (P1, 48 atoms) was taken from DFT and relaxed again in the learned potential, since phonons need a structure at rest in the forces that are used. Its volume went from 10.720 to 10.691 Å³ per atom, a change of −0.3%, and the furthest that an atom moved within the cell was 0.041 Å. The conventional cell is then a = 7.282, b = 7.360 and c = 9.927 Å, with α = 76.9°, β = 87.2° and γ = 82.1°.

The force constants come from moving each of the 48 atoms of the primitive cell by ±0.02 Å along three axes, in a supercell of 3552 atoms whose shortest repeat is 34.5 Å. On a mesh of 8×8×6 wave vectors, which avoids Γ, the frequencies reach 28.07 THz and average 14.00 THz. The lowest is 0.42 THz, so none is imaginary.

The mesh's modes are spread as follows, per atom of the crystal. Each mode is divided among the elements by their shares of its kinetic energy.

| Frequency (THz) | All | O | Al | Sc | Y | Hg |
| --- | --- | --- | --- | --- | --- | --- |
| 0.00 to 0.94 | 0.0017 | 0.0005 | 0.0004 | 0.0000 | 0.0001 | 0.0007 |
| 0.94 to 1.87 | 0.0937 | 0.0032 | 0.0028 | 0.0005 | 0.0016 | 0.0856 |
| 1.87 to 2.81 | 0.0363 | 0.0063 | 0.0058 | 0.0010 | 0.0031 | 0.0201 |
| 2.81 to 3.74 | 0.0468 | 0.0137 | 0.0121 | 0.0040 | 0.0089 | 0.0079 |
| 3.74 to 4.68 | 0.0738 | 0.0230 | 0.0228 | 0.0060 | 0.0173 | 0.0046 |
| 4.68 to 5.61 | 0.0879 | 0.0339 | 0.0314 | 0.0071 | 0.0136 | 0.0019 |
| 5.61 to 6.55 | 0.0946 | 0.0406 | 0.0402 | 0.0077 | 0.0054 | 0.0008 |
| 6.55 to 7.49 | 0.1176 | 0.0550 | 0.0520 | 0.0065 | 0.0036 | 0.0005 |
| 7.49 to 8.42 | 0.1274 | 0.0625 | 0.0571 | 0.0044 | 0.0029 | 0.0005 |
| 8.42 to 9.36 | 0.1440 | 0.0740 | 0.0642 | 0.0032 | 0.0021 | 0.0004 |
| 9.36 to 10.29 | 0.1462 | 0.0757 | 0.0660 | 0.0031 | 0.0011 | 0.0003 |
| 10.29 to 11.23 | 0.1496 | 0.0827 | 0.0634 | 0.0025 | 0.0008 | 0.0002 |
| 11.23 to 12.16 | 0.1329 | 0.0782 | 0.0525 | 0.0018 | 0.0003 | 0.0001 |
| 12.16 to 13.10 | 0.1316 | 0.0845 | 0.0444 | 0.0023 | 0.0003 | 0.0001 |
| 13.10 to 14.03 | 0.1365 | 0.0878 | 0.0449 | 0.0033 | 0.0002 | 0.0002 |
| 14.03 to 14.97 | 0.1417 | 0.0902 | 0.0477 | 0.0034 | 0.0002 | 0.0001 |
| 14.97 to 15.91 | 0.1337 | 0.0820 | 0.0486 | 0.0028 | 0.0002 | 0.0001 |
| 15.91 to 16.84 | 0.1278 | 0.0793 | 0.0474 | 0.0009 | 0.0001 | 0.0001 |
| 16.84 to 17.78 | 0.1466 | 0.0966 | 0.0493 | 0.0005 | 0.0001 | 0.0001 |
| 17.78 to 18.71 | 0.1190 | 0.0820 | 0.0365 | 0.0002 | 0.0000 | 0.0002 |
| 18.71 to 19.65 | 0.1198 | 0.0857 | 0.0338 | 0.0002 | 0.0000 | 0.0001 |
| 19.65 to 20.58 | 0.1120 | 0.0829 | 0.0288 | 0.0002 | 0.0000 | 0.0000 |
| 20.58 to 21.52 | 0.1101 | 0.0827 | 0.0273 | 0.0001 | 0.0000 | 0.0001 |
| 21.52 to 22.46 | 0.1005 | 0.0761 | 0.0241 | 0.0001 | 0.0000 | 0.0001 |
| 22.46 to 23.39 | 0.1033 | 0.0774 | 0.0256 | 0.0002 | 0.0000 | 0.0001 |
| 23.39 to 24.33 | 0.0633 | 0.0459 | 0.0171 | 0.0002 | 0.0000 | 0.0000 |
| 24.33 to 25.26 | 0.0779 | 0.0596 | 0.0180 | 0.0002 | 0.0001 | 0.0000 |
| 25.26 to 26.20 | 0.0601 | 0.0452 | 0.0148 | 0.0001 | 0.0000 | 0.0000 |
| 26.20 to 27.13 | 0.0474 | 0.0323 | 0.0150 | 0.0001 | 0.0000 | 0.0000 |
| 27.13 to 28.07 | 0.0161 | 0.0103 | 0.0057 | 0.0000 | 0.0000 | 0.0000 |

#### Heat capacity and entropy

With x = hν/kT, a mode adds k·x²eˣ/(eˣ − 1)² to the heat capacity, k[x/(eˣ − 1) − ln(1 − e⁻ˣ)] to the entropy, and hν/2 + kT ln(1 − e⁻ˣ) to the free energy. These are averaged over the mesh, and given per atom. The mean square frequency is 239.60 THz², which corresponds to a Debye temperature of (h/k)·√(5⟨ν²⟩/3) = 959 K.

| T (K) | Free energy (meV) | Energy (meV) | Entropy (k) | Cv (k) | Cv (J/(g K)) |
| --- | --- | --- | --- | --- | --- |
| 0 | 86.87 | 86.87 | 0.0000 | 0.0000 | 0.0000 |
| 30 | 86.84 | 86.94 | 0.0408 | 0.0870 | 0.0245 |
| 40 | 86.79 | 87.04 | 0.0721 | 0.1337 | 0.0377 |
| 50 | 86.71 | 87.18 | 0.1076 | 0.1872 | 0.0528 |
| 75 | 86.37 | 87.75 | 0.2136 | 0.3544 | 0.1000 |
| 100 | 85.78 | 88.73 | 0.3426 | 0.5565 | 0.1570 |
| 125 | 84.88 | 90.16 | 0.4901 | 0.7744 | 0.2185 |
| 150 | 83.66 | 92.07 | 0.6507 | 0.9931 | 0.2802 |
| 200 | 80.12 | 97.24 | 0.9930 | 1.3960 | 0.3938 |
| 250 | 75.09 | 103.99 | 1.3415 | 1.7264 | 0.4870 |
| 300 | 68.58 | 112.01 | 1.6800 | 1.9832 | 0.5595 |
| 350 | 60.64 | 120.99 | 2.0011 | 2.1792 | 0.6148 |
| 400 | 51.36 | 130.72 | 2.3023 | 2.3287 | 0.6569 |
| 450 | 40.83 | 141.01 | 2.5835 | 2.4436 | 0.6893 |
| 500 | 29.12 | 151.74 | 2.8458 | 2.5330 | 0.7146 |
| 600 | 2.51 | 174.15 | 3.3196 | 2.6597 | 0.7503 |
| 700 | −27.92 | 197.45 | 3.7363 | 2.7423 | 0.7736 |
| 800 | −61.75 | 221.34 | 4.1063 | 2.7987 | 0.7895 |
| 900 | −98.59 | 245.64 | 4.4384 | 2.8387 | 0.8008 |
| 1000 | −138.15 | 270.23 | 4.7391 | 2.8680 | 0.8091 |

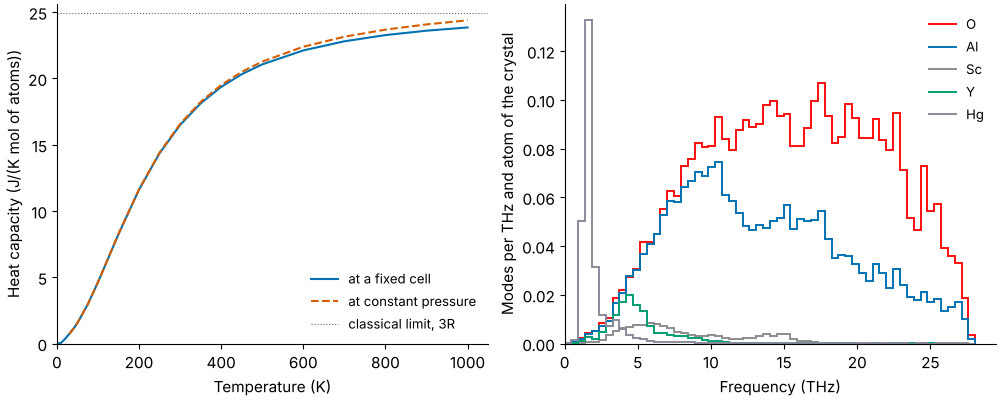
The lattice's heat capacity in F3 (left), and the density of the phonons from which it comes, divided among the elements by their shares of each mode's kinetic energy (right).

#### Stiffness

The cell was strained by ±0.6% in each of the six Voigt directions, with shears as engineering strains, and its atoms were relaxed each time. x, y and z are the Cartesian axes in which the conventional cell's unit vectors are a = (1.000, 0.000, 0.000), b = (0.137, 0.991, 0.000), c = (0.048, 0.223, 0.974). Stresses are in GPa, and positive in tension.

| Strain | xx | yy | zz | yz | xz | xy | Energy (meV/atom) | Largest shift (Å) |
| --- | --- | --- | --- | --- | --- | --- | --- | --- |
| +xx | 1.823 | 0.656 | 0.360 | 0.011 | 0.049 | −0.018 | 0.372 | 0.017 |
| −xx | −1.884 | −0.673 | −0.378 | −0.012 | −0.048 | 0.024 | 0.380 | 0.017 |
| +yy | 0.658 | 1.941 | 0.442 | −0.010 | 0.019 | −0.043 | 0.396 | 0.014 |
| −yy | −0.670 | −2.013 | −0.458 | 0.000 | −0.020 | 0.050 | 0.406 | 0.015 |
| +zz | 0.360 | 0.439 | 1.341 | −0.100 | 0.132 | −0.020 | 0.274 | 0.020 |
| −zz | −0.379 | −0.461 | −1.365 | 0.098 | −0.136 | 0.025 | 0.278 | 0.021 |
| +yz | 0.011 | −0.004 | −0.103 | 0.260 | −0.010 | −0.004 | 0.057 | 0.015 |
| −yz | −0.014 | 0.006 | 0.093 | −0.265 | 0.006 | 0.007 | 0.058 | 0.014 |
| +xz | 0.049 | 0.019 | 0.133 | −0.008 | 0.271 | 0.014 | 0.060 | 0.014 |
| −xz | −0.048 | −0.020 | −0.135 | 0.009 | −0.269 | −0.012 | 0.059 | 0.014 |
| +xy | −0.027 | −0.052 | −0.025 | −0.006 | 0.013 | 0.621 | 0.130 | 0.008 |
| −xy | 0.014 | 0.040 | 0.020 | 0.004 | −0.013 | −0.619 | 0.129 | 0.009 |

Each column of the stiffness is the difference between two such stresses over 0.012. So C₁₁ = (1.823 − (−1.884))/0.012 = 308.9 GPa. Making the matrix symmetric and giving it the relaxed structure's symmetry changes no entry by more than 0.2 GPa.

| C (GPa) | xx | yy | zz | yz | xz | xy |
| --- | --- | --- | --- | --- | --- | --- |
| xx | 308.9 | 110.7 | 61.6 | 2.0 | 8.1 | −3.4 |
| yy | 110.7 | 329.5 | 75.0 | −0.8 | 3.2 | −7.7 |
| zz | 61.6 | 75.0 | 225.5 | −16.5 | 22.3 | −3.7 |
| yz | 2.0 | −0.8 | −16.5 | 43.8 | −1.4 | −0.9 |
| xz | 8.1 | 3.2 | 22.3 | −1.4 | 45.0 | 2.2 |
| xy | −3.4 | −7.7 | −3.7 | −0.9 | 2.2 | 103.3 |

Its least eigenvalue is 41.3 GPa, so it resists every strain. Its inverse is the compliance S, and one over the sum of S's upper left nine entries is the static bulk modulus under even pressure, 137.9 GPa.

#### Grüneisen parameters

The force constants were calculated again in each of the twelve strained cells. A mode with eigenvector e and angular frequency ω then has γᵢ = −⟨e|∂D/∂εᵢ|e⟩/(2ω²) = −∂ln ω/∂εᵢ, where D is the dynamical matrix, and its volume parameter is the mean of γ along x, y and z. The optical modes at Γ are these. Modes within 0.005 THz share their mean. No separate long-range electric term is added to the phonons, so the splitting of longitudinal from transverse optical modes is missing at Γ and rough near it.

| Mode | THz | Mostly | γ xx | γ yy | γ zz | γ volume |
| --- | --- | --- | --- | --- | --- | --- |
| 4 | 1.40 | Hg 80% | 2.25 | 1.20 | 1.76 | 1.74 |
| 5 | 1.63 | Hg 96% | 1.48 | −0.01 | 0.79 | 0.75 |
| 6 | 1.72 | Hg 81% | 0.40 | −0.23 | −0.95 | −0.26 |
| 7 | 1.85 | Hg 92% | 2.76 | 2.06 | 5.01 | 3.27 |
| 8 | 2.09 | Hg 72% | 2.49 | 1.66 | 3.94 | 2.70 |
| 9 | 3.15 | Y 34% | −0.55 | −1.19 | 1.07 | −0.23 |
| 10 | 3.53 | Al 37% | 1.59 | 1.67 | 1.45 | 1.57 |
| 11 | 3.81 | Al 34% | 0.27 | 1.88 | 0.32 | 0.82 |
| 12 | 4.06 | Al 35% | 1.33 | 1.05 | 1.27 | 1.21 |
| 13 | 4.56 | Y 53% | 1.16 | 1.01 | 1.13 | 1.10 |
| 14 | 4.83 | Y 37% | 1.24 | 1.41 | 1.86 | 1.50 |
| 15 | 4.93 | O 45% | 0.68 | 0.58 | 0.53 | 0.60 |
| 16 | 5.46 | O 60% | 0.43 | 0.46 | 1.76 | 0.88 |
| 17 | 5.64 | O 40% | 0.75 | 1.36 | 1.19 | 1.10 |
| 18 | 5.94 | Al 52% | 0.11 | 2.18 | 1.09 | 1.13 |
| 19 | 5.96 | O 47% | 0.75 | 1.31 | 0.76 | 0.94 |
| 20 | 6.33 | O 49% | 0.58 | 0.47 | 0.68 | 0.58 |
| 21 | 6.60 | O 47% | 0.70 | 1.29 | 0.46 | 0.82 |
| 22 | 6.86 | Al 55% | 0.54 | 1.68 | 0.59 | 0.94 |
| 23 | 7.22 | O 53% | 1.05 | 0.96 | 1.36 | 1.12 |
| 24 | 7.31 | O 40% | 1.07 | 1.02 | 0.74 | 0.94 |
| 25 | 7.52 | O 50% | 0.58 | 1.64 | 0.78 | 1.00 |
| 26 | 7.55 | O 56% | 0.60 | 0.66 | 0.52 | 0.59 |
| 27 | 7.66 | O 51% | 0.95 | 1.30 | 1.14 | 1.13 |
| 28 | 7.89 | Al 53% | 0.52 | 1.27 | 0.79 | 0.86 |
| 29 | 7.94 | O 50% | 0.51 | 1.20 | 0.88 | 0.86 |
| 30 | 8.11 | Al 51% | 0.44 | 1.27 | 0.56 | 0.75 |
| 31 | 8.28 | O 49% | 0.86 | 0.69 | 0.33 | 0.63 |
| 32 | 8.35 | O 51% | 0.71 | 0.74 | 0.40 | 0.62 |
| 33 | 8.40 | Al 49% | 0.67 | 1.00 | 0.73 | 0.80 |
| 34 | 8.44 | Al 54% | 0.41 | 1.05 | 0.85 | 0.77 |
| 35 | 8.65 | O 59% | 0.55 | 0.69 | 0.63 | 0.62 |
| 36 | 8.79 | O 57% | 0.54 | 0.60 | 0.18 | 0.44 |
| 37 | 8.90 | O 51% | 1.14 | 1.04 | 0.56 | 0.92 |
| 38 | 9.05 | O 50% | 0.64 | 1.18 | 0.91 | 0.91 |
| 39 | 9.16 | Al 54% | 0.46 | 1.14 | 0.32 | 0.64 |
| 40 | 9.40 | O 57% | 1.03 | 1.40 | 1.22 | 1.22 |
| 41 | 9.46 | Al 51% | 1.09 | 0.76 | 0.71 | 0.85 |
| 42 | 9.60 | O 55% | 0.77 | 1.17 | 0.54 | 0.83 |
| 43 | 9.79 | O 56% | 1.26 | 1.27 | 0.64 | 1.06 |
| 44 | 9.94 | Al 53% | 0.57 | 1.31 | 0.76 | 0.88 |
| 45 | 9.96 | Al 50% | 1.07 | 1.36 | 0.52 | 0.99 |
| 46 | 10.11 | O 57% | 0.49 | 0.80 | 0.37 | 0.55 |
| 47 | 10.23 | O 57% | 1.12 | 1.08 | 1.04 | 1.08 |
| 48 | 10.35 | O 61% | 0.79 | 0.77 | 0.64 | 0.73 |
| 49 | 10.61 | O 55% | 0.61 | 1.12 | 0.56 | 0.76 |
| 50 | 10.69 | O 69% | 0.79 | 1.26 | 0.79 | 0.95 |
| 51 | 10.77 | O 57% | 1.62 | 1.45 | 0.66 | 1.24 |
| 52 | 10.98 | O 59% | 1.26 | 1.17 | 0.78 | 1.07 |
| 53 | 11.04 | Al 54% | 1.02 | 1.39 | 0.29 | 0.90 |
| 54 | 11.26 | O 55% | 0.65 | 0.70 | 0.53 | 0.63 |
| 55 | 11.41 | O 54% | 0.84 | 1.67 | 0.69 | 1.07 |
| 56 | 11.57 | O 58% | 1.43 | 0.85 | 0.51 | 0.93 |
| 57 | 11.65 | Al 54% | 1.07 | 1.27 | 0.68 | 1.01 |
| 58 | 11.75 | O 59% | 0.90 | 0.92 | 0.32 | 0.71 |
| 59 | 11.82 | O 61% | 0.35 | 1.94 | 0.50 | 0.93 |
| 60 | 11.97 | O 60% | 1.02 | 1.15 | 0.53 | 0.90 |
| 61 | 12.20 | O 57% | 1.41 | 1.25 | 0.80 | 1.15 |
| 62 | 12.30 | O 68% | 0.53 | 1.25 | 0.25 | 0.68 |
| 63 | 12.62 | O 64% | 1.22 | 0.65 | 0.74 | 0.87 |
| 64 | 12.75 | O 59% | 0.49 | 1.05 | 0.32 | 0.62 |
| 65 | 12.88 | O 57% | 0.96 | 1.33 | 0.56 | 0.95 |
| 66 | 13.01 | O 62% | 0.71 | 1.19 | 0.53 | 0.81 |
| 67 | 13.22 | O 67% | 0.85 | 0.78 | 0.75 | 0.80 |
| 68 | 13.36 | O 59% | 0.77 | 1.06 | 0.58 | 0.81 |
| 69 | 13.39 | O 68% | 0.89 | 1.07 | 0.40 | 0.78 |
| 70 | 13.56 | O 65% | 1.11 | 1.41 | 0.66 | 1.06 |
| 71 | 13.68 | O 61% | 0.88 | 1.23 | 0.42 | 0.84 |
| 72 | 13.84 | O 64% | 1.27 | 1.00 | 1.12 | 1.13 |
| 73 | 13.97 | O 66% | 1.24 | 0.97 | 0.56 | 0.93 |
| 74 | 14.09 | O 57% | 1.27 | 1.55 | 0.62 | 1.15 |
| 75 | 14.16 | O 69% | 1.03 | 1.32 | 0.84 | 1.07 |
| 76 | 14.34 | O 57% | 0.85 | 1.47 | 0.72 | 1.01 |
| 77 | 14.53 | O 65% | 1.33 | 1.24 | 1.13 | 1.23 |
| 78 | 14.74 | O 65% | 1.17 | 1.28 | 0.89 | 1.11 |
| 79 | 14.76 | O 64% | 1.27 | 1.36 | 0.94 | 1.19 |
| 80 | 14.91 | O 63% | 1.55 | 0.85 | 0.76 | 1.05 |
| 81 | 15.03 | O 61% | 1.35 | 1.22 | 0.69 | 1.09 |
| 82 | 15.15 | O 59% | 0.90 | 1.44 | 0.56 | 0.96 |
| 83 | 15.28 | O 67% | 1.33 | 1.29 | 1.09 | 1.24 |
| 84 | 15.34 | O 57% | 1.01 | 1.63 | 0.85 | 1.16 |
| 85 | 15.44 | O 61% | 1.23 | 1.37 | 0.79 | 1.13 |
| 86 | 15.55 | O 50% | 1.34 | 1.00 | 0.73 | 1.02 |
| 87 | 15.72 | O 62% | 1.39 | 1.19 | 0.90 | 1.16 |
| 88 | 15.95 | O 68% | 1.26 | 0.98 | 0.61 | 0.95 |
| 89 | 16.00 | O 57% | 1.30 | 1.19 | 0.76 | 1.08 |
| 90 | 16.24 | O 53% | 0.97 | 1.78 | 0.91 | 1.22 |
| 91 | 16.30 | O 68% | 1.28 | 1.22 | 0.63 | 1.05 |
| 92 | 16.65 | O 72% | 1.35 | 0.91 | 0.52 | 0.93 |
| 93 | 16.76 | O 62% | 1.31 | 0.96 | 0.66 | 0.98 |
| 94 | 16.88 | O 71% | 1.24 | 1.24 | 0.80 | 1.09 |
| 95 | 16.95 | O 69% | 0.90 | 1.43 | 0.62 | 0.98 |
| 96 | 17.18 | O 62% | 1.40 | 1.40 | 0.74 | 1.18 |
| 97 | 17.24 | O 64% | 1.13 | 1.02 | 0.66 | 0.94 |
| 98 | 17.31 | O 74% | 0.98 | 1.34 | 0.77 | 1.03 |
| 99 | 17.50 | O 75% | 1.33 | 1.30 | 0.87 | 1.16 |
| 100 | 17.68 | O 69% | 1.03 | 1.47 | 0.89 | 1.13 |
| 101 | 17.71 | O 65% | 1.49 | 1.05 | 1.01 | 1.18 |
| 102 | 17.86 | O 69% | 1.10 | 1.43 | 0.75 | 1.09 |
| 103 | 18.09 | O 77% | 1.24 | 1.11 | 0.67 | 1.00 |
| 104 | 18.25 | O 73% | 1.14 | 1.43 | 0.69 | 1.08 |
| 105 | 18.41 | O 74% | 0.91 | 1.34 | 0.74 | 1.00 |
| 106 | 18.49 | O 70% | 0.96 | 1.11 | 0.52 | 0.87 |
| 107 | 18.78 | O 75% | 1.05 | 1.19 | 0.76 | 1.00 |
| 108 | 18.86 | O 59% | 1.15 | 1.30 | 0.60 | 1.02 |
| 109 | 19.27 | O 82% | 1.00 | 1.40 | 0.63 | 1.01 |
| 110 | 19.32 | O 69% | 0.90 | 1.26 | 0.54 | 0.90 |
| 111 | 19.62 | O 75% | 1.13 | 1.11 | 0.57 | 0.94 |
| 112 | 19.68 | O 75% | 1.30 | 1.23 | 0.77 | 1.10 |
| 113 | 19.86 | O 67% | 1.13 | 1.15 | 0.58 | 0.96 |
| 114 | 19.92 | O 73% | 1.07 | 1.29 | 0.65 | 1.00 |
| 115 | 20.47 | O 77% | 1.28 | 1.04 | 0.64 | 0.99 |
| 116 | 20.54 | O 66% | 1.11 | 1.11 | 0.64 | 0.95 |
| 117 | 20.68 | O 70% | 0.93 | 1.17 | 0.70 | 0.93 |
| 118 | 20.88 | O 76% | 1.05 | 1.08 | 1.06 | 1.06 |
| 119 | 20.96 | O 75% | 1.19 | 1.02 | 0.88 | 1.03 |
| 120 | 21.16 | O 69% | 1.03 | 1.10 | 0.82 | 0.99 |
| 121 | 21.37 | O 76% | 1.10 | 1.20 | 0.67 | 0.99 |
| 122 | 21.55 | O 75% | 1.23 | 0.98 | 0.72 | 0.98 |
| 123 | 21.60 | O 68% | 1.13 | 0.82 | 0.47 | 0.81 |
| 124 | 21.71 | O 74% | 1.17 | 1.15 | 0.64 | 0.99 |
| 125 | 21.87 | O 77% | 1.01 | 1.28 | 0.65 | 0.98 |
| 126 | 22.20 | O 84% | 1.03 | 1.17 | 0.63 | 0.95 |
| 127 | 22.31 | O 79% | 0.95 | 1.13 | 0.49 | 0.86 |
| 128 | 22.46 | O 74% | 1.31 | 0.84 | 0.63 | 0.93 |
| 129 | 22.76 | O 76% | 1.02 | 0.92 | 0.46 | 0.80 |
| 130 | 22.89 | O 72% | 0.79 | 0.83 | 0.57 | 0.73 |
| 131 | 23.07 | O 74% | 1.06 | 1.12 | 0.61 | 0.93 |
| 132 | 23.50 | O 72% | 0.92 | 1.04 | 0.61 | 0.86 |
| 133 | 23.76 | O 73% | 1.00 | 1.07 | 0.52 | 0.86 |
| 134 | 23.90 | O 69% | 0.87 | 0.84 | 0.41 | 0.71 |
| 135 | 24.07 | O 75% | 0.98 | 0.95 | 0.78 | 0.90 |
| 136 | 24.41 | O 74% | 1.21 | 0.82 | 0.69 | 0.91 |
| 137 | 24.68 | O 79% | 0.99 | 0.87 | 0.50 | 0.79 |
| 138 | 24.89 | O 77% | 1.23 | 0.92 | 0.72 | 0.96 |
| 139 | 25.31 | O 79% | 0.96 | 0.94 | 0.51 | 0.80 |
| 140 | 25.52 | O 76% | 1.06 | 0.97 | 0.67 | 0.90 |
| 141 | 25.65 | O 75% | 1.06 | 1.04 | 0.64 | 0.92 |
| 142 | 26.16 | O 74% | 1.18 | 0.85 | 0.55 | 0.86 |
| 143 | 26.45 | O 69% | 1.20 | 0.94 | 0.47 | 0.87 |
| 144 | 26.95 | O 67% | 1.16 | 0.95 | 0.39 | 0.83 |

Over the whole mesh, with the branches numbered by frequency at each wave vector:

| Branch | Range (THz) | Mean γ | Its standard deviation | Heat capacity at 300 K (k) | Mostly |
| --- | --- | --- | --- | --- | --- |
| 1 | 0.42 to 1.29 | 1.26 | 0.30 | 0.997 | Hg 92% |
| 2 | 0.60 to 1.55 | 0.89 | 0.36 | 0.996 | Hg 87% |
| 3 | 0.91 to 1.62 | 1.31 | 0.40 | 0.995 | Hg 93% |
| 4 | 1.48 to 1.78 | 2.13 | 0.72 | 0.994 | Hg 91% |
| 5 | 1.63 to 1.91 | 2.22 | 0.47 | 0.993 | Hg 92% |
| 6 | 1.75 to 2.90 | 1.09 | 0.58 | 0.987 | Hg 49% |
| 7 | 1.87 to 3.73 | 0.96 | 0.49 | 0.981 | O 30% |
| 8 | 2.12 to 3.84 | 0.86 | 0.35 | 0.976 | O 29% |
| 9 | 2.90 to 4.17 | 0.70 | 0.29 | 0.971 | O 30% |
| 10 | 3.36 to 4.45 | 0.92 | 0.29 | 0.966 | O 30% |
| 11 | 3.68 to 4.65 | 0.96 | 0.24 | 0.962 | Al 33% |
| 12 | 4.07 to 4.85 | 0.86 | 0.20 | 0.957 | Al 35% |
| 13 | 4.36 to 5.06 | 1.00 | 0.22 | 0.953 | Al 33% |
| 14 | 4.66 to 5.22 | 0.98 | 0.25 | 0.949 | Al 35% |
| 15 | 4.96 to 5.42 | 0.94 | 0.21 | 0.944 | O 40% |
| 16 | 5.25 to 5.58 | 0.92 | 0.19 | 0.940 | O 43% |
| 17 | 5.49 to 5.81 | 1.00 | 0.18 | 0.935 | O 43% |
| 18 | 5.69 to 6.03 | 0.94 | 0.17 | 0.930 | O 42% |
| 19 | 5.87 to 6.29 | 0.97 | 0.18 | 0.925 | O 42% |
| 20 | 6.11 to 6.46 | 0.93 | 0.18 | 0.919 | Al 44% |
| 21 | 6.28 to 6.64 | 0.97 | 0.18 | 0.915 | O 44% |
| 22 | 6.44 to 6.95 | 0.95 | 0.17 | 0.910 | Al 45% |
| 23 | 6.62 to 7.19 | 0.89 | 0.18 | 0.906 | O 46% |
| 24 | 6.80 to 7.42 | 0.87 | 0.17 | 0.901 | O 47% |
| 25 | 6.97 to 7.52 | 0.83 | 0.19 | 0.897 | O 48% |
| 26 | 7.11 to 7.65 | 0.85 | 0.17 | 0.893 | O 48% |
| 27 | 7.29 to 7.78 | 0.83 | 0.14 | 0.889 | O 47% |
| 28 | 7.44 to 7.90 | 0.82 | 0.16 | 0.884 | O 48% |
| 29 | 7.63 to 8.00 | 0.80 | 0.17 | 0.879 | O 48% |
| 30 | 7.82 to 8.12 | 0.80 | 0.14 | 0.875 | O 48% |
| 31 | 8.00 to 8.26 | 0.79 | 0.12 | 0.871 | O 50% |
| 32 | 8.13 to 8.44 | 0.78 | 0.15 | 0.866 | O 51% |
| 33 | 8.24 to 8.56 | 0.79 | 0.15 | 0.862 | O 51% |
| 34 | 8.42 to 8.76 | 0.78 | 0.14 | 0.858 | O 51% |
| 35 | 8.53 to 8.85 | 0.77 | 0.12 | 0.854 | O 51% |
| 36 | 8.66 to 8.97 | 0.86 | 0.16 | 0.850 | O 51% |
| 37 | 8.82 to 9.18 | 0.86 | 0.14 | 0.845 | O 52% |
| 38 | 8.88 to 9.26 | 0.84 | 0.13 | 0.841 | O 52% |
| 39 | 9.03 to 9.36 | 0.85 | 0.11 | 0.837 | O 51% |
| 40 | 9.20 to 9.51 | 0.83 | 0.12 | 0.833 | O 53% |
| 41 | 9.34 to 9.74 | 0.81 | 0.09 | 0.829 | O 51% |
| 42 | 9.46 to 9.81 | 0.78 | 0.10 | 0.824 | O 53% |
| 43 | 9.63 to 9.93 | 0.81 | 0.09 | 0.819 | O 52% |
| 44 | 9.72 to 10.08 | 0.83 | 0.09 | 0.815 | O 52% |
| 45 | 9.81 to 10.19 | 0.80 | 0.08 | 0.811 | O 52% |
| 46 | 9.91 to 10.28 | 0.78 | 0.10 | 0.807 | O 51% |
| 47 | 10.08 to 10.40 | 0.85 | 0.09 | 0.802 | O 51% |
| 48 | 10.28 to 10.54 | 0.87 | 0.10 | 0.798 | O 52% |
| 49 | 10.35 to 10.60 | 0.87 | 0.12 | 0.795 | O 54% |
| 50 | 10.56 to 10.75 | 0.85 | 0.11 | 0.789 | O 56% |
| 51 | 10.66 to 10.89 | 0.84 | 0.13 | 0.785 | O 58% |
| 52 | 10.76 to 11.03 | 0.85 | 0.14 | 0.781 | O 57% |
| 53 | 10.87 to 11.14 | 0.91 | 0.13 | 0.776 | O 56% |
| 54 | 11.03 to 11.32 | 0.89 | 0.12 | 0.771 | O 56% |
| 55 | 11.14 to 11.53 | 0.92 | 0.10 | 0.766 | O 57% |
| 56 | 11.34 to 11.64 | 0.93 | 0.11 | 0.761 | O 56% |
| 57 | 11.49 to 11.78 | 0.93 | 0.11 | 0.755 | O 58% |
| 58 | 11.67 to 11.87 | 0.96 | 0.09 | 0.750 | O 59% |
| 59 | 11.79 to 12.04 | 0.95 | 0.08 | 0.744 | O 61% |
| 60 | 11.94 to 12.21 | 0.94 | 0.09 | 0.740 | O 62% |
| 61 | 12.09 to 12.29 | 0.93 | 0.09 | 0.735 | O 63% |
| 62 | 12.22 to 12.48 | 0.89 | 0.09 | 0.730 | O 64% |
| 63 | 12.37 to 12.70 | 0.84 | 0.08 | 0.724 | O 65% |
| 64 | 12.45 to 12.86 | 0.87 | 0.09 | 0.718 | O 64% |
| 65 | 12.58 to 12.97 | 0.88 | 0.08 | 0.713 | O 65% |
| 66 | 12.78 to 13.14 | 0.92 | 0.09 | 0.707 | O 65% |
| 67 | 12.91 to 13.33 | 0.94 | 0.09 | 0.702 | O 63% |
| 68 | 13.10 to 13.45 | 0.94 | 0.09 | 0.696 | O 63% |
| 69 | 13.24 to 13.57 | 0.93 | 0.09 | 0.691 | O 63% |
| 70 | 13.39 to 13.68 | 0.97 | 0.10 | 0.686 | O 64% |
| 71 | 13.54 to 13.84 | 0.99 | 0.10 | 0.681 | O 65% |
| 72 | 13.68 to 14.00 | 1.03 | 0.09 | 0.676 | O 66% |
| 73 | 13.82 to 14.13 | 1.02 | 0.09 | 0.671 | O 65% |
| 74 | 13.98 to 14.25 | 1.06 | 0.10 | 0.665 | O 65% |
| 75 | 14.13 to 14.41 | 1.04 | 0.09 | 0.661 | O 65% |
| 76 | 14.24 to 14.51 | 1.04 | 0.10 | 0.656 | O 65% |
| 77 | 14.39 to 14.68 | 1.06 | 0.11 | 0.650 | O 65% |
| 78 | 14.53 to 14.80 | 1.10 | 0.09 | 0.644 | O 62% |
| 79 | 14.59 to 14.94 | 1.14 | 0.09 | 0.640 | O 61% |
| 80 | 14.78 to 15.13 | 1.12 | 0.08 | 0.635 | O 62% |
| 81 | 14.92 to 15.31 | 1.15 | 0.09 | 0.629 | O 60% |
| 82 | 15.04 to 15.41 | 1.14 | 0.09 | 0.624 | O 61% |
| 83 | 15.18 to 15.53 | 1.15 | 0.08 | 0.620 | O 61% |
| 84 | 15.30 to 15.64 | 1.12 | 0.07 | 0.615 | O 61% |
| 85 | 15.47 to 15.75 | 1.09 | 0.07 | 0.610 | O 63% |
| 86 | 15.60 to 15.95 | 1.08 | 0.06 | 0.604 | O 61% |
| 87 | 15.78 to 16.12 | 1.01 | 0.06 | 0.596 | O 62% |
| 88 | 15.91 to 16.30 | 1.03 | 0.09 | 0.590 | O 61% |
| 89 | 16.05 to 16.50 | 1.02 | 0.07 | 0.585 | O 60% |
| 90 | 16.23 to 16.62 | 1.04 | 0.07 | 0.580 | O 60% |
| 91 | 16.32 to 16.80 | 1.06 | 0.08 | 0.574 | O 63% |
| 92 | 16.58 to 16.92 | 1.04 | 0.08 | 0.568 | O 66% |
| 93 | 16.70 to 17.05 | 1.02 | 0.06 | 0.564 | O 65% |
| 94 | 16.86 to 17.17 | 1.07 | 0.08 | 0.558 | O 66% |
| 95 | 16.95 to 17.31 | 1.03 | 0.07 | 0.554 | O 66% |
| 96 | 17.14 to 17.41 | 1.01 | 0.07 | 0.549 | O 66% |
| 97 | 17.25 to 17.53 | 1.03 | 0.08 | 0.543 | O 65% |
| 98 | 17.32 to 17.71 | 1.05 | 0.05 | 0.539 | O 65% |
| 99 | 17.47 to 17.81 | 1.06 | 0.05 | 0.534 | O 67% |
| 100 | 17.59 to 17.92 | 1.07 | 0.07 | 0.530 | O 67% |
| 101 | 17.69 to 18.07 | 1.07 | 0.06 | 0.526 | O 67% |
| 102 | 17.85 to 18.31 | 1.05 | 0.05 | 0.520 | O 69% |
| 103 | 18.10 to 18.49 | 1.02 | 0.05 | 0.513 | O 70% |
| 104 | 18.26 to 18.70 | 1.01 | 0.05 | 0.508 | O 69% |
| 105 | 18.43 to 18.77 | 1.00 | 0.04 | 0.502 | O 70% |
| 106 | 18.55 to 18.88 | 1.00 | 0.04 | 0.496 | O 70% |
| 107 | 18.79 to 19.09 | 0.96 | 0.05 | 0.490 | O 69% |
| 108 | 18.97 to 19.32 | 0.94 | 0.05 | 0.483 | O 73% |
| 109 | 19.09 to 19.44 | 0.95 | 0.06 | 0.478 | O 71% |
| 110 | 19.26 to 19.59 | 0.95 | 0.05 | 0.472 | O 73% |
| 111 | 19.53 to 19.71 | 0.96 | 0.05 | 0.466 | O 75% |
| 112 | 19.61 to 19.90 | 0.96 | 0.06 | 0.462 | O 75% |
| 113 | 19.80 to 20.07 | 0.96 | 0.05 | 0.456 | O 73% |
| 114 | 19.94 to 20.25 | 0.96 | 0.05 | 0.451 | O 73% |
| 115 | 20.16 to 20.51 | 0.95 | 0.04 | 0.444 | O 74% |
| 116 | 20.29 to 20.66 | 0.98 | 0.05 | 0.438 | O 76% |
| 117 | 20.48 to 20.86 | 0.98 | 0.04 | 0.432 | O 77% |
| 118 | 20.62 to 21.04 | 1.02 | 0.07 | 0.427 | O 77% |
| 119 | 20.82 to 21.19 | 1.00 | 0.09 | 0.420 | O 75% |
| 120 | 20.94 to 21.36 | 0.97 | 0.06 | 0.415 | O 75% |
| 121 | 21.11 to 21.55 | 0.97 | 0.05 | 0.411 | O 73% |
| 122 | 21.36 to 21.76 | 0.95 | 0.05 | 0.404 | O 71% |
| 123 | 21.54 to 21.85 | 0.99 | 0.06 | 0.399 | O 73% |
| 124 | 21.74 to 22.07 | 0.96 | 0.05 | 0.392 | O 77% |
| 125 | 21.90 to 22.36 | 0.94 | 0.05 | 0.387 | O 77% |
| 126 | 22.06 to 22.54 | 0.91 | 0.05 | 0.381 | O 78% |
| 127 | 22.29 to 22.60 | 0.89 | 0.04 | 0.375 | O 76% |
| 128 | 22.50 to 22.73 | 0.92 | 0.05 | 0.371 | O 75% |
| 129 | 22.66 to 23.04 | 0.87 | 0.06 | 0.365 | O 75% |
| 130 | 22.80 to 23.16 | 0.82 | 0.05 | 0.360 | O 74% |
| 131 | 23.04 to 23.44 | 0.82 | 0.07 | 0.353 | O 75% |
| 132 | 23.24 to 23.86 | 0.82 | 0.06 | 0.346 | O 74% |
| 133 | 23.55 to 23.94 | 0.82 | 0.04 | 0.338 | O 72% |
| 134 | 23.89 to 24.22 | 0.86 | 0.04 | 0.329 | O 72% |
| 135 | 24.06 to 24.57 | 0.81 | 0.04 | 0.321 | O 73% |
| 136 | 24.41 to 24.76 | 0.81 | 0.04 | 0.314 | O 79% |
| 137 | 24.64 to 24.99 | 0.93 | 0.08 | 0.309 | O 77% |
| 138 | 24.74 to 25.33 | 0.83 | 0.07 | 0.302 | O 75% |
| 139 | 25.20 to 25.55 | 0.81 | 0.03 | 0.295 | O 76% |
| 140 | 25.39 to 25.88 | 0.87 | 0.04 | 0.288 | O 75% |
| 141 | 25.66 to 26.25 | 0.85 | 0.05 | 0.279 | O 74% |
| 142 | 26.15 to 26.64 | 0.84 | 0.02 | 0.269 | O 71% |
| 143 | 26.49 to 27.30 | 0.83 | 0.03 | 0.257 | O 66% |
| 144 | 26.90 to 28.07 | 0.78 | 0.05 | 0.248 | O 64% |

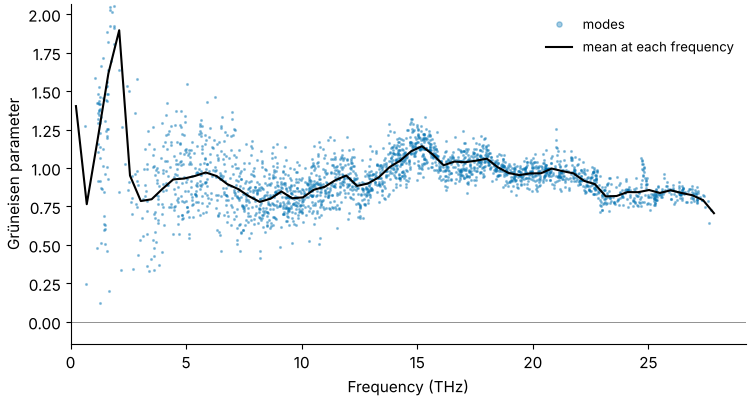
The volume Grüneisen parameters of 2,500 modes of F3 picked at random from the mesh, of which 21 lie outside the plot. A positive one softens as the crystal swells. Modes with a negative one hold 0.0% of the heat capacity at 300 K.

#### Expansion to first order

Warming at a fixed cell builds up a thermal pressure, positive in compression, whose slope with temperature is Σ c·γᵢ/V over the modes, where c is a mode's heat capacity. Letting the cell yield turns that into α = S·Σ c·γ/V. At 300 K, Cv = 1.9832 k per atom and V = 10.691 Å³ per atom, so Cv/V = 2.5611 MPa/K.

| Direction | γ, weighted by heat capacity | Thermal pressure's slope (MPa/K) | α (10⁻⁶/K) |
| --- | --- | --- | --- |
| xx | 0.992 | 2.541 | 5.07 |
| yy | 1.115 | 2.856 | 5.64 |
| zz | 0.776 | 1.989 | 5.70 |
| yz | −0.021 | −0.053 | 0.73 |
| xz | 0.050 | 0.128 | −1.20 |
| xy | −0.096 | −0.245 | −1.54 |

The first three add up to a volume coefficient of 16.4×10⁻⁶/K, and the shears are engineering strains. The tensor's principal values are 4.5, 5.3, 6.6×10⁻⁶/K. Zero-point motion alone swells the static cell by 0.79% in volume. The heat capacity at constant pressure adds T·V·α·C·α, which is 0.0094 k per atom at 300 K.

| T (K) | γ = αBV/Cv | α along a (10⁻⁶/K) | along b | along c | α volume | Volume over the static one (%) | Cp (J/(K mol of atoms)) |
| --- | --- | --- | --- | --- | --- | --- | --- |
| 30 | 1.522 | 0.43 | −0.01 | 0.91 | 1.24 | 0.788 | 0.723 |
| 40 | 1.415 | 0.57 | 0.04 | 1.27 | 1.77 | 0.789 | 1.112 |
| 50 | 1.305 | 0.70 | 0.14 | 1.56 | 2.29 | 0.791 | 1.557 |
| 75 | 1.110 | 1.02 | 0.55 | 2.21 | 3.68 | 0.799 | 2.947 |
| 100 | 1.009 | 1.41 | 1.11 | 2.78 | 5.26 | 0.810 | 4.629 |
| 125 | 0.958 | 1.88 | 1.75 | 3.32 | 6.94 | 0.825 | 6.444 |
| 150 | 0.930 | 2.40 | 2.42 | 3.81 | 8.65 | 0.845 | 8.268 |
| 200 | 0.903 | 3.44 | 3.65 | 4.65 | 11.81 | 0.896 | 11.633 |
| 250 | 0.891 | 4.35 | 4.65 | 5.30 | 14.41 | 0.962 | 14.403 |
| 300 | 0.884 | 5.07 | 5.42 | 5.78 | 16.42 | 1.039 | 16.568 |
| 350 | 0.880 | 5.64 | 6.01 | 6.15 | 17.96 | 1.125 | 18.229 |
| 400 | 0.877 | 6.08 | 6.45 | 6.42 | 19.12 | 1.218 | 19.505 |
| 450 | 0.875 | 6.41 | 6.79 | 6.63 | 20.02 | 1.316 | 20.494 |
| 500 | 0.873 | 6.68 | 7.05 | 6.79 | 20.71 | 1.418 | 21.271 |
| 600 | 0.871 | 7.06 | 7.42 | 7.01 | 21.70 | 1.630 | 22.392 |
| 700 | 0.870 | 7.30 | 7.66 | 7.16 | 22.34 | 1.850 | 23.145 |
| 800 | 0.869 | 7.47 | 7.82 | 7.26 | 22.77 | 2.076 | 23.679 |
| 900 | 0.868 | 7.59 | 7.93 | 7.33 | 23.08 | 2.306 | 24.076 |
| 1000 | 0.868 | 7.68 | 8.02 | 7.38 | 23.31 | 2.538 | 24.383 |

Under 30 K the mesh is too coarse for the few modes that count.

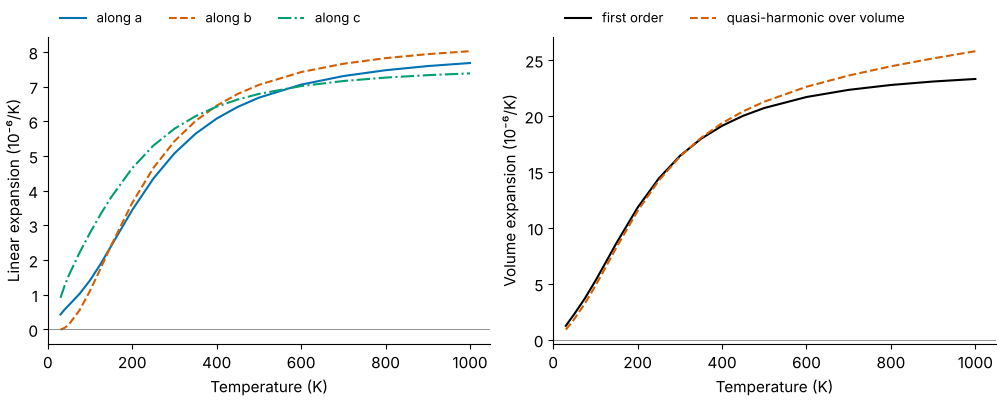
The coefficients of thermal expansion of F3, along the conventional cell's axes to first order (left) and of its volume (right). The quasi-harmonic curve ends where its least free energy leaves the volumes in the fit, or at 1,000 K.

#### The quasi-harmonic approximation over volume

At each of these volumes the cell's shape and the atoms were relaxed in the static potential, and the phonons were calculated again. Energies are in meV per atom, the static one being measured from the static minimum.

| Change (%) | Volume (Å³/atom) | Static energy | Static pressure (GPa) | Lowest mode (THz) | Mean (THz) | Phonons' free energy at 0 K | 300 K | 600 K | 900 K | In the fit |
| --- | --- | --- | --- | --- | --- | --- | --- | --- | --- | --- |
| −3.5 | 10.317 | 5.92 | 5.167 | 0.42 | 14.408 | 89.38 | 71.76 | 7.43 | −91.68 | yes |
| −2.0 | 10.477 | 1.90 | 2.880 | 0.43 | 14.237 | 88.32 | 70.45 | 5.43 | −94.47 | yes |
| −1.0 | 10.584 | 0.47 | 1.413 | 0.43 | 14.122 | 87.61 | 69.56 | 4.06 | −96.40 | yes |
| 0.0 | 10.691 | 0.00 | 0.000 | 0.42 | 14.003 | 86.87 | 68.58 | 2.51 | −98.59 | yes |
| 1.0 | 10.798 | 0.45 | −1.348 | 0.42 | 13.890 | 86.17 | 67.67 | 1.10 | −100.58 | yes |
| 2.0 | 10.905 | 1.79 | −2.637 | 0.42 | 13.777 | 85.46 | 66.75 | −0.33 | −102.60 | yes |
| 3.5 | 11.065 | 5.35 | −4.452 | 0.41 | 13.609 | 84.42 | 65.36 | −2.55 | −105.75 | yes |
| 5.0 | 11.226 | 10.65 | −6.117 | 0.41 | 13.444 | 83.40 | 63.95 | −4.79 | −108.94 | yes |
| 7.0 | 11.439 | 20.16 | −8.100 | 0.39 | 13.234 | 82.10 | 62.12 | −7.76 | −113.18 | yes |
| 9.5 | 11.707 | 35.47 | −10.203 | 0.36 | 13.001 | 80.65 | 60.00 | −11.24 | −118.17 | yes |

The static energy is fitted by a third-order Birch–Murnaghan curve, which gives the calculated pressures within 0.13 GPa, and the phonons' free energy by a parabola, which misses it at 300 K by at most 0.069 meV per atom. Their sum F is least at the equilibrium volume. There B = V·∂²F/∂V², α = (∂s/∂V)/B with s the entropy, and Cp = Cv + T·V·B·α².

| T (K) | Volume (Å³/atom) | B (GPa) | α volume (10⁻⁶/K) | The same to first order | Cp (J/(K mol of atoms)) |
| --- | --- | --- | --- | --- | --- |
| 0 | 10.7721 | 135.3 | 0.0 | 0.0 | 0.000 |
| 50 | 10.7724 | 135.3 | 1.9 | 2.3 | 1.569 |
| 75 | 10.7731 | 135.2 | 3.2 | 3.7 | 2.973 |
| 100 | 10.7742 | 135.0 | 4.8 | 5.3 | 4.672 |
| 125 | 10.7759 | 134.8 | 6.5 | 6.9 | 6.502 |
| 150 | 10.7780 | 134.5 | 8.3 | 8.6 | 8.339 |
| 200 | 10.7832 | 134.0 | 11.5 | 11.8 | 11.719 |
| 250 | 10.7901 | 133.3 | 14.2 | 14.4 | 14.493 |
| 300 | 10.7985 | 132.6 | 16.4 | 16.4 | 16.653 |
| 350 | 10.8079 | 131.9 | 18.0 | 18.0 | 18.308 |
| 400 | 10.8179 | 131.1 | 19.4 | 19.1 | 19.576 |
| 450 | 10.8287 | 130.4 | 20.4 | 20.0 | 20.557 |
| 500 | 10.8398 | 129.6 | 21.3 | 20.7 | 21.327 |
| 600 | 10.8638 | 128.0 | 22.6 | 21.7 | 22.437 |
| 700 | 10.8888 | 126.4 | 23.6 | 22.3 | 23.183 |
| 800 | 10.9152 | 124.7 | 24.4 | 22.8 | 23.714 |
| 900 | 10.9423 | 123.0 | 25.2 | 23.1 | 24.112 |
| 1000 | 10.9701 | 121.4 | 25.8 | 23.3 | 24.423 |

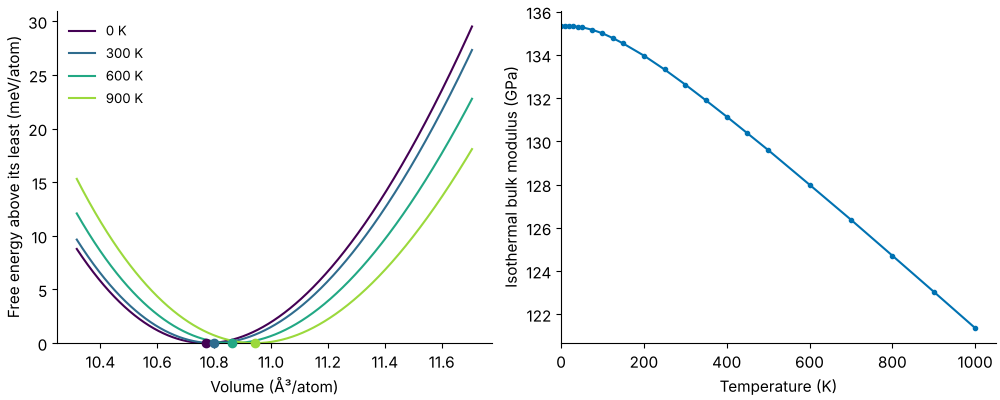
The fitted quasi-harmonic free energy of F3 against volume, each curve measured from its own lowest value, with a dot on each minimum that lies inside the range (left). The bulk modulus is the curvature at the minimum (right).

#### Error bars

The first-order calculation was repeated with a supercell of 1776 atoms, a mesh of 6×6×4 and strains of ±1.0%. Its lowest mode is 0.69 THz. At 300 K the two runs give the following.

| Run | α along a (10⁻⁶/K) | along b | along c | α volume | γ = αBV/Cv | Static B (GPa) | Cp (J/(K mol of atoms)) | Entropy (J/(K mol of atoms)) |
| --- | --- | --- | --- | --- | --- | --- | --- | --- |
| Main | 5.07 | 5.42 | 5.78 | 16.42 | 0.88 | 137.92 | 16.57 | 13.97 |
| Repeated | 4.85 | 5.43 | 5.86 | 16.15 | 0.87 | 137.98 | 16.57 | 13.97 |

The fit over volume was repeated without an outer volume.

| Fit | B (GPa) | α volume (10⁻⁶/K) |
| --- | --- | --- |
| All volumes | 132.62 | 16.36 |
| Without the smallest | 134.44 | 16.41 |
| Without the largest | 131.65 | 16.50 |

| Value | Source | Arithmetic | Change |
| --- | --- | --- | --- |
| Volume expansion, first order (10⁻⁶/K) | supercell, mesh and strain | 16.15 − 16.42 | −0.27 |
| Volume expansion, first order (10⁻⁶/K) | the two theories | 16.36 − 16.42 | −0.06 |
| Volume expansion, quasi-harmonic over volume (10⁻⁶/K) | the two theories | 16.42 − 16.36 | 0.06 |
| Volume expansion, quasi-harmonic over volume (10⁻⁶/K) | the fit's range | 16.50 − 16.36 | 0.14 |
| Grüneisen parameter, αBV/Cv | supercell, mesh and strain | 0.87 − 0.88 | −0.01 |
| Grüneisen parameter, αBV/Cv | the two theories | −0.06 × 0.0539, which is BV/Cv in 10⁶ K | 0.00 |
| Cp (J/(K mol of atoms)) | supercell, mesh and strain | 16.57 − 16.57 | 0.00 |
| Cp (J/(K mol of atoms)) | the expansion's bar | 2 × 0.28/16.42 × 0.08, which is Cp − Cv | 0.00 |
| Vibrational entropy (J/(K mol of atoms)) | supercell, mesh and strain | 13.97 − 13.97 | 0.00 |
| Static bulk modulus (GPa) | supercell, mesh and strain | 137.98 − 137.92 | 0.06 |
| Bulk modulus, quasi-harmonic over volume (GPa) | the fit's range | 134.44 − 132.62 | 1.82 |

A value's bar is the root of the sum of the squares of its changes, and at least one in the last place that is printed.

### The polymorph's values

| At 300 K | Value | Error bar | The bar covers |
| --- | --- | --- | --- |
| Volume expansion, first order (10⁻⁶/K) | 16.4 | ±0.3 | supercell, mesh and strain; the two theories |
| Volume expansion, quasi-harmonic over volume (10⁻⁶/K) | 16.4 | ±0.2 | the two theories; the fit's range |
| Grüneisen parameter, αBV/Cv | 0.88 | ±0.01 | supercell, mesh and strain; the two theories |
| Cp (J/(K mol of atoms)) | 16.57 | ±0.01 | supercell, mesh and strain; the expansion's bar |
| Vibrational entropy (J/(K mol of atoms)) | 13.97 | ±0.01 | supercell, mesh and strain |
| Static bulk modulus (GPa) | 137.9 | ±0.1 | supercell, mesh and strain |
| Bulk modulus, quasi-harmonic over volume (GPa) | 132.6 | ±1.8 | the fit's range |
| Cp (J/(g K)) | 0.562 | ±0.001 | supercell, mesh and strain; the expansion's bar |
| Debye temperature of the hot limit, from the mean square frequency (K) | 959 | not calculated | nothing |

The linear expansion of F3 at 300 K, to first order and in 10⁻⁶/K, is:

| Run | Along a | Along b | Along c | Least principal value | Middle | Greatest |
| --- | --- | --- | --- | --- | --- | --- |
| Main | 5.1 | 5.4 | 5.8 | 4.5 | 5.3 | 6.6 |
| Repeated with other settings | 4.9 | 5.4 | 5.9 | 4.3 | 5.0 | 6.8 |

No bar covers anharmonicity beyond the quasi-harmonic level or the functional's error. No separate long-range electric term is added to the phonons, so the splitting of longitudinal from transverse optical modes is missing at Γ and rough near it. Values above room temperature assume that the phase survives.

## Inelastic neutron scattering of polymorph F3

The phonons here are calculated in the learned interatomic potential that was used for the structure search.

A neutron that creates a phonon loses that phonon's energy, so the scattering at each momentum transfer Q maps the spectrum. For one mode of angular frequency ω and eigenvector e, the strength is |Σ b·exp(−Q·U·Q/2)·(Q·e)/√m|²·(n + 1)·ħ/(2ω). Σ runs over the primitive cell's N atoms, b is the natural element's coherent scattering length in pymatgen's table, U the atom's mean square displacement, m its mass and n the mode's occupation. The dynamical matrix is taken at Q with the atoms' positions in its phases, so e already holds the phase factor through which the atoms interfere. S(Q, E) is the sum of the strengths in an energy bin, averaged over the directions of Q, and divided by N and by the bin's width. Modes under 0.1 THz are left out.

Polymorph F3's values are those of ordering F3-1 (P1, 48 atoms) alone. It stands for 100% of the weight at 300 K, which is its own and that of any other orderings that weren't calculated and are assigned to it. It is periodic, so disorder among the sites isn't included.

### Polymorph F3

The phonons are the learned potential's, from a supercell of 3552 atoms. In each of 40 shells of Q, 0.25 1/Å thick, 100 vectors were drawn at random. The table gives S(Q, E) in thousandths of fm² per meV and atom, averaged over ranges of Q in 1/Å. Empty rows are skipped. Below the optical modes the scattering comes from few of the vectors, and is the least sure. Warming fills the low modes, but its thermal factor also weakens every one-phonon line, so the warm spectrum can lie under the cold one at high energies.

| Energy (meV) | 20 K, Q 0 to 2 | 20 K, Q 2 to 4 | 20 K, Q 4 to 6 | 20 K, Q 6 to 8 | 20 K, Q 8 to 10 | 300 K, Q 2 to 10 |
| --- | --- | --- | --- | --- | --- | --- |
| 0.0 to 2.6 | 0.0 | 0.4 | 15.9 | 0.5 | 2.2 | 47.4 |
| 2.6 to 5.2 | 1.0 | 9.0 | 27.2 | 50.1 | 76.6 | 141.8 |
| 5.2 to 7.9 | 3.3 | 26.3 | 74.2 | 133.6 | 197.5 | 278.5 |
| 7.9 to 10.5 | 0.4 | 5.0 | 11.9 | 25.4 | 32.2 | 47.7 |
| 10.5 to 13.1 | 0.5 | 5.6 | 16.3 | 32.4 | 42.6 | 54.6 |
| 13.1 to 15.7 | 0.7 | 7.7 | 22.5 | 41.2 | 57.6 | 62.5 |
| 15.7 to 18.4 | 0.7 | 8.8 | 23.2 | 43.8 | 64.7 | 60.9 |
| 18.4 to 21.0 | 0.8 | 8.1 | 26.1 | 44.3 | 64.7 | 56.8 |
| 21.0 to 23.6 | 0.8 | 9.3 | 25.5 | 46.0 | 67.6 | 54.1 |
| 23.6 to 26.2 | 0.7 | 7.9 | 22.3 | 41.4 | 57.8 | 44.8 |
| 26.2 to 28.9 | 0.8 | 9.3 | 24.6 | 48.1 | 66.0 | 48.4 |
| 28.9 to 31.5 | 0.8 | 8.6 | 25.2 | 43.5 | 60.1 | 42.8 |
| 31.5 to 34.1 | 0.8 | 8.3 | 23.1 | 44.6 | 59.7 | 40.5 |
| 34.1 to 36.7 | 0.8 | 8.5 | 23.5 | 43.1 | 59.8 | 38.9 |
| 36.7 to 39.4 | 0.8 | 8.3 | 23.0 | 42.8 | 61.6 | 38.2 |
| 39.4 to 42.0 | 0.7 | 7.9 | 21.2 | 38.7 | 55.6 | 33.9 |
| 42.0 to 44.6 | 0.8 | 8.3 | 21.6 | 40.5 | 58.0 | 34.6 |
| 44.6 to 47.2 | 0.7 | 6.9 | 17.7 | 32.9 | 49.9 | 28.3 |
| 47.2 to 49.9 | 0.6 | 6.7 | 17.8 | 31.2 | 45.0 | 26.4 |
| 49.9 to 52.5 | 0.6 | 6.9 | 17.5 | 31.5 | 49.1 | 27.0 |
| 52.5 to 55.1 | 0.6 | 5.8 | 15.7 | 27.8 | 42.0 | 23.1 |
| 55.1 to 57.7 | 0.8 | 6.8 | 18.2 | 32.6 | 47.0 | 26.1 |
| 57.7 to 60.3 | 0.8 | 6.1 | 16.2 | 27.8 | 45.4 | 23.6 |
| 60.3 to 63.0 | 0.8 | 5.8 | 14.9 | 26.6 | 42.3 | 21.8 |
| 63.0 to 65.6 | 0.8 | 5.3 | 13.9 | 24.6 | 38.3 | 19.9 |
| 65.6 to 68.2 | 0.7 | 4.6 | 11.3 | 21.1 | 33.3 | 16.9 |
| 68.2 to 70.8 | 0.8 | 5.0 | 13.1 | 23.7 | 36.8 | 18.8 |
| 70.8 to 73.5 | 0.8 | 5.3 | 13.8 | 24.0 | 38.3 | 19.4 |
| 73.5 to 76.1 | 0.8 | 4.3 | 11.0 | 20.0 | 34.2 | 16.4 |
| 76.1 to 78.7 | 0.7 | 3.7 | 10.2 | 17.7 | 29.0 | 14.3 |
| 78.7 to 81.3 | 0.9 | 4.1 | 10.6 | 19.8 | 31.1 | 15.4 |
| 81.3 to 84.0 | 0.8 | 3.6 | 9.3 | 17.2 | 28.2 | 13.6 |
| 84.0 to 86.6 | 0.8 | 3.3 | 8.7 | 16.3 | 26.5 | 12.7 |
| 86.6 to 89.2 | 0.8 | 3.7 | 9.1 | 16.7 | 26.8 | 13.0 |
| 89.2 to 91.8 | 0.7 | 3.1 | 8.1 | 15.3 | 25.7 | 12.0 |
| 91.8 to 94.5 | 0.8 | 3.5 | 8.5 | 15.8 | 26.1 | 12.3 |
| 94.5 to 97.1 | 0.6 | 2.5 | 6.2 | 12.4 | 18.8 | 9.0 |
| 97.1 to 99.7 | 0.4 | 1.9 | 4.5 | 8.9 | 13.3 | 6.5 |
| 99.7 to 102.3 | 0.5 | 2.3 | 5.2 | 10.2 | 16.6 | 7.8 |
| 102.3 to 105.0 | 0.5 | 2.1 | 4.8 | 9.3 | 15.1 | 7.1 |
| 105.0 to 107.6 | 0.4 | 1.6 | 3.7 | 7.2 | 11.9 | 5.5 |
| 107.6 to 110.2 | 0.2 | 1.2 | 2.8 | 5.7 | 9.1 | 4.3 |
| 110.2 to 112.8 | 0.2 | 1.2 | 2.6 | 4.9 | 7.6 | 3.7 |
| 112.8 to 115.5 | 0.0 | 0.4 | 0.7 | 1.5 | 2.1 | 1.1 |
| 115.5 to 118.1 | 0.0 | 0.0 | 0.0 | 0.0 | 0.1 | 0.0 |

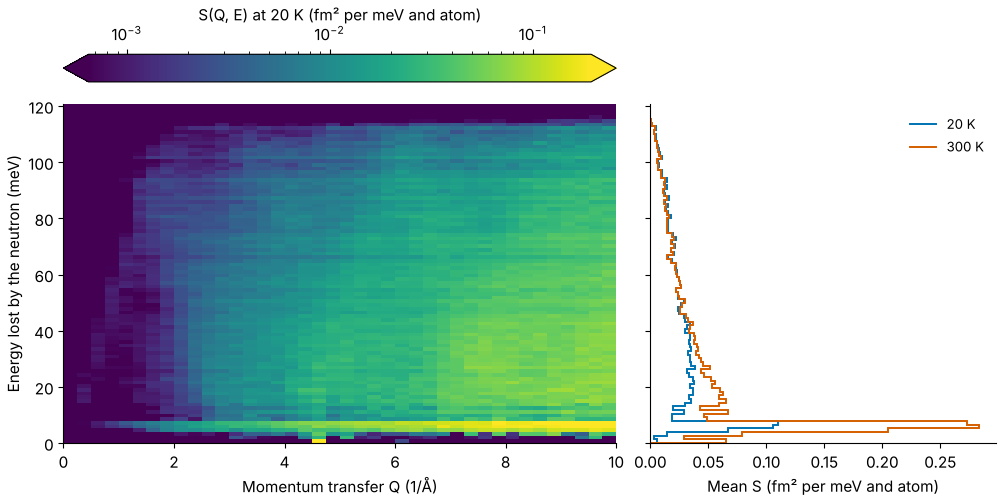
The coherent one-phonon scattering by a powder of F3 at 20 K (left, on a logarithmic scale), and its mean over Q from 2 to 10 1/Å at two temperatures (right). The speckle comes from sampling 100 vectors in each shell of Q.

These are the peaks of the mean spectrum at 20 K. A peak is a bin, 1.31 meV wide, that stands over three combined standard errors above the dip between it and any higher one. The search starts after the first bin that lies wholly above 0.1 THz, and at most the ten highest are listed.

| Energy (meV) | THz | S (fm² per meV and atom) | Standard error of S over ten batches of directions |
| --- | --- | --- | --- |
| 7.2 | 1.74 | 0.1104 | ±0.0012 |
| 11.2 | 2.70 | 0.0288 | ±0.0010 |
| 21.6 | 5.23 | 0.0376 | ±0.0007 |
| 26.9 | 6.50 | 0.0388 | ±0.0008 |
| 33.5 | 8.09 | 0.0351 | ±0.0004 |
| 42.6 | 10.31 | 0.0340 | ±0.0004 |
| 50.5 | 12.21 | 0.0286 | ±0.0004 |
| 55.8 | 13.48 | 0.0265 | ±0.0005 |
| 70.2 | 16.97 | 0.0211 | ±0.0003 |
| 72.8 | 17.61 | 0.0218 | ±0.0002 |

### Limits

The bars cover the sampling alone. Incoherent scattering, absorption, scattering by several phonons and the modes' widths are left out, as is which Q and E an instrument can reach. No separate long-range electric term is added to the phonons, so the splitting of longitudinal from transverse optical modes is missing at Γ and rough near it. Neutrons are strongly absorbed by natural Hg, and that absorption is left out.

## Powder patterns and thermal motion of polymorph F3

DFT here is VASP in r²SCAN+rVV10.

The phonons here are calculated in the learned interatomic potential that was used for the structure search.

A powder pattern is how a laboratory would recognise the phase. The lines' places follow from the cell by Bragg's law, λ = 2d sin θ, and their strengths from the structure factor F = Σ f·exp(−2π² g·U·g)·exp(2πi g·r), summed over the atoms. Here g is the reciprocal vector of length 1/d, r an atom's place, U its tensor of mean square displacements, and f its scattering strength. For X-rays f starts at the atomic number and falls with sin θ/λ, and for neutrons it's a fixed length, which doesn't grow with the atomic number. Both come from standard tables for neutral, natural atoms. The wavelength is set to λ = 1.5406 Å (copper Kα₁) throughout.

Polymorph F3's values are those of ordering F3-1 (P1, 48 atoms) alone. It stands for 100% of the weight at 300 K, which is its own and that of any other orderings that weren't calculated and are assigned to it. It is periodic, so disorder among the sites isn't included.

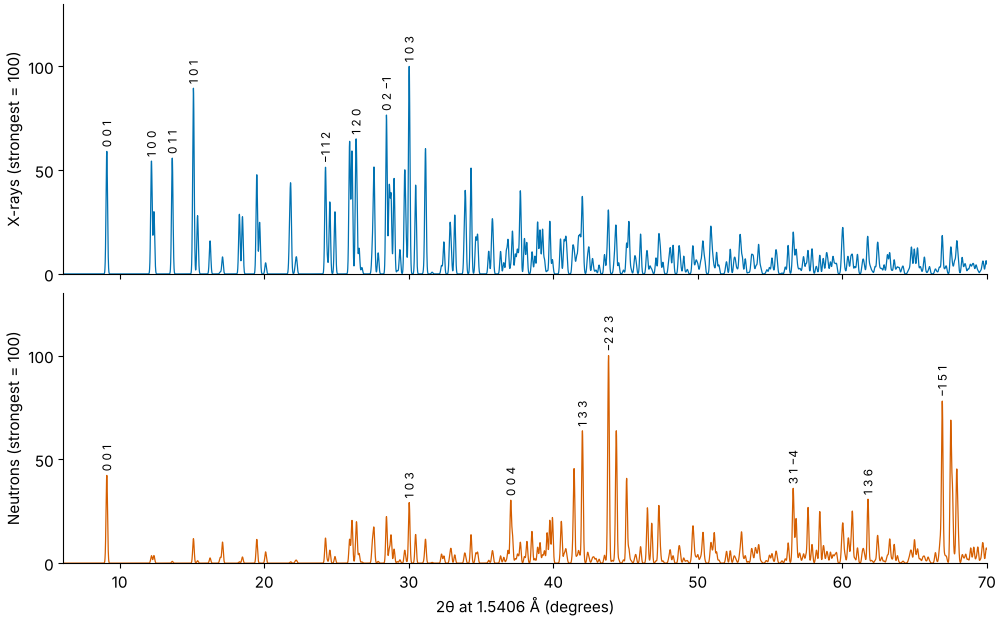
The calculated powder pattern of F3, for X-rays (top) and neutrons (bottom). Lines are given a full width of 0.12°, and some strong peaks are labelled, in the conventional cell of F3, by the reflection that adds the most at their top.

### Polymorph F3

DFT's static cell, in P1, has a = 7.289, b = 7.372 and c = 9.928 Å, with α = 76.8°, β = 87.2° and γ = 82.2°. The thermal strain comes from the learned potential's phonons in twelve strained cells. To first order it is the elastic compliance times Σ E·γ/V, where E is a mode's energy with its zero-point part, γ its Grüneisen tensor and V the volume. At 300 K that gives 0.36%, 0.37% and 0.30% along a, b and c. The cell then has a = 7.315, b = 7.399 and c = 9.958 Å, with α = 76.8°, β = 87.2° and γ = 82.2°, which is 1.0% larger in volume. The fractional coordinates are left as DFT's.

#### Thermal motion

An atom of mass m has U = Σ E·e·e*/(m·ω²), averaged over the mesh's wave vectors and summed over the branches, where E is a mode's energy with its zero-point part and e the atom's part of its eigenvector. These come from the learned potential's harmonic phonons, on a mesh of 8×8×6. A finite mesh misses a little of the longest waves' motion. At 300 K the distinct sites have the following, in Å², with B = 8π²U for the mean.

| Element and Wyckoff letter | x | y | z | Least U | Middle | Greatest | Mean U | B |
| --- | --- | --- | --- | --- | --- | --- | --- | --- |
| O a | 0.4917 | 0.2711 | 0.1341 | 0.0036 | 0.0039 | 0.0043 | 0.0039 | 0.31 |
| O a | 0.6865 | 0.8613 | 0.4652 | 0.0044 | 0.0064 | 0.0121 | 0.0076 | 0.60 |
| O a | 0.7829 | 0.8153 | 0.9202 | 0.0034 | 0.0036 | 0.0051 | 0.0040 | 0.32 |
| O a | 0.9996 | 0.8959 | 0.7105 | 0.0037 | 0.0038 | 0.0049 | 0.0041 | 0.33 |
| O a | 0.6074 | 0.9060 | 0.1249 | 0.0035 | 0.0036 | 0.0048 | 0.0040 | 0.31 |
| O a | 0.1189 | 0.5271 | 0.7172 | 0.0036 | 0.0040 | 0.0054 | 0.0043 | 0.34 |
| O a | 0.1690 | 0.6695 | 0.9233 | 0.0035 | 0.0045 | 0.0055 | 0.0045 | 0.36 |
| O a | 0.2471 | 0.0250 | 0.1515 | 0.0035 | 0.0044 | 0.0067 | 0.0049 | 0.38 |
| O a | 0.3654 | 0.6402 | 0.1348 | 0.0036 | 0.0040 | 0.0049 | 0.0041 | 0.33 |
| O a | 0.5460 | 0.5330 | 0.9233 | 0.0038 | 0.0041 | 0.0056 | 0.0045 | 0.35 |
| O a | 0.3471 | 0.2682 | 0.4673 | 0.0047 | 0.0062 | 0.0122 | 0.0077 | 0.61 |
| O a | 0.3864 | 0.9192 | 0.9353 | 0.0033 | 0.0038 | 0.0045 | 0.0039 | 0.31 |
| O a | 0.7685 | 0.6526 | 0.7014 | 0.0033 | 0.0038 | 0.0055 | 0.0042 | 0.33 |
| O a | 0.8945 | 0.4210 | 0.9166 | 0.0033 | 0.0034 | 0.0043 | 0.0037 | 0.29 |
| O a | 0.9901 | 0.7815 | 0.1622 | 0.0034 | 0.0038 | 0.0070 | 0.0047 | 0.37 |
| O a | 0.9541 | 0.5102 | 0.4174 | 0.0041 | 0.0057 | 0.0090 | 0.0063 | 0.49 |
| O a | 0.2816 | 0.3167 | 0.9325 | 0.0033 | 0.0035 | 0.0050 | 0.0040 | 0.31 |
| O a | 0.5033 | 0.4191 | 0.6944 | 0.0033 | 0.0037 | 0.0062 | 0.0044 | 0.35 |
| O a | 0.1067 | 0.3834 | 0.1880 | 0.0037 | 0.0043 | 0.0073 | 0.0051 | 0.40 |
| O a | 0.8855 | 0.2676 | 0.7066 | 0.0036 | 0.0037 | 0.0048 | 0.0040 | 0.32 |
| O a | 0.6729 | 0.1728 | 0.9201 | 0.0038 | 0.0040 | 0.0054 | 0.0044 | 0.35 |
| O a | 0.7357 | 0.5304 | 0.1482 | 0.0035 | 0.0040 | 0.0066 | 0.0047 | 0.37 |
| O a | 0.0354 | 0.0646 | 0.4112 | 0.0043 | 0.0057 | 0.0098 | 0.0066 | 0.52 |
| O a | 0.0350 | 0.0313 | 0.9276 | 0.0036 | 0.0041 | 0.0057 | 0.0045 | 0.35 |
| O a | 0.2341 | 0.1602 | 0.7146 | 0.0036 | 0.0037 | 0.0049 | 0.0041 | 0.32 |
| O a | 0.8557 | 0.1451 | 0.1513 | 0.0034 | 0.0038 | 0.0063 | 0.0045 | 0.35 |
| O a | 0.3708 | 0.7829 | 0.6991 | 0.0035 | 0.0039 | 0.0063 | 0.0046 | 0.36 |
| O a | 0.6193 | 0.0462 | 0.6746 | 0.0038 | 0.0043 | 0.0083 | 0.0055 | 0.43 |
| Al a | 0.8288 | 0.9640 | 0.0572 | 0.0032 | 0.0036 | 0.0045 | 0.0038 | 0.30 |
| Al a | 0.4433 | 0.1010 | 0.0263 | 0.0029 | 0.0033 | 0.0047 | 0.0036 | 0.29 |
| Al a | 0.9487 | 0.6621 | 0.8311 | 0.0029 | 0.0031 | 0.0041 | 0.0034 | 0.27 |
| Al a | 0.3381 | 0.5439 | 0.7958 | 0.0032 | 0.0034 | 0.0047 | 0.0037 | 0.30 |
| Al a | 0.5754 | 0.7207 | 0.0344 | 0.0030 | 0.0032 | 0.0047 | 0.0037 | 0.29 |
| Al a | 0.2010 | 0.8414 | 0.0705 | 0.0031 | 0.0040 | 0.0061 | 0.0044 | 0.34 |
| Al a | 0.7094 | 0.4185 | 0.7861 | 0.0028 | 0.0035 | 0.0047 | 0.0037 | 0.29 |
| Al a | 0.0811 | 0.2839 | 0.8306 | 0.0029 | 0.0031 | 0.0043 | 0.0034 | 0.27 |
| Al a | 0.2957 | 0.4532 | 0.0726 | 0.0031 | 0.0043 | 0.0056 | 0.0044 | 0.34 |
| Al a | 0.9324 | 0.5548 | 0.2360 | 0.0034 | 0.0035 | 0.0044 | 0.0038 | 0.30 |
| Al a | 0.4419 | 0.2358 | 0.6292 | 0.0033 | 0.0037 | 0.0049 | 0.0040 | 0.31 |
| Al a | 0.8095 | 0.0395 | 0.7874 | 0.0030 | 0.0040 | 0.0048 | 0.0039 | 0.31 |
| Al a | 0.0661 | 0.1432 | 0.2312 | 0.0035 | 0.0037 | 0.0040 | 0.0037 | 0.30 |
| Al a | 0.7157 | 0.3505 | 0.0566 | 0.0033 | 0.0036 | 0.0046 | 0.0038 | 0.30 |
| Al a | 0.2166 | 0.9168 | 0.8004 | 0.0031 | 0.0033 | 0.0042 | 0.0036 | 0.28 |
| Al a | 0.5890 | 0.8301 | 0.6322 | 0.0033 | 0.0037 | 0.0054 | 0.0042 | 0.33 |
| Sc a | 0.0751 | 0.2544 | 0.5205 | 0.0036 | 0.0048 | 0.0066 | 0.0050 | 0.39 |
| Y a | 0.9849 | 0.7574 | 0.5162 | 0.0040 | 0.0047 | 0.0057 | 0.0048 | 0.38 |
| Hg a | 0.5505 | 0.0851 | 0.3286 | 0.0036 | 0.0112 | 0.0141 | 0.0096 | 0.76 |
| Hg a | 0.3766 | 0.6761 | 0.3916 | 0.0094 | 0.0136 | 0.0188 | 0.0140 | 1.10 |

| T (K) | Mean U of O | Mean U of Al | Mean U of Sc | Mean U of Y | Mean U of Hg |
| --- | --- | --- | --- | --- | --- |
| 0 | 0.0025 | 0.0018 | 0.0017 | 0.0013 | 0.0015 |
| 100 | 0.0029 | 0.0021 | 0.0023 | 0.0020 | 0.0041 |
| 200 | 0.0037 | 0.0029 | 0.0035 | 0.0033 | 0.0079 |
| 300 | 0.0047 | 0.0038 | 0.0050 | 0.0048 | 0.0118 |
| 400 | 0.0059 | 0.0048 | 0.0065 | 0.0063 | 0.0157 |
| 600 | 0.0084 | 0.0069 | 0.0095 | 0.0094 | 0.0235 |
| 900 | 0.0122 | 0.0102 | 0.0142 | 0.0140 | 0.0352 |

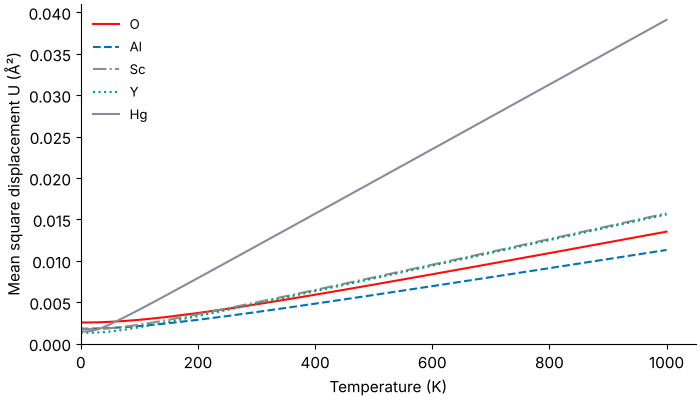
The harmonic mean square displacement along one direction in F3, averaged over directions and over each element's atoms. What remains at 0 K is zero-point motion.

#### The strongest X-ray line, worked through

For 1 0 1, d = 5.8594 Å, so 2θ = 15.11° and sin θ/λ = 0.0853 per Å. Each element's sum is over its atoms in the calculated cell of 48, and holds their phases and thermal factors.

| Element | f (electrons) | Sum, real part | Imaginary part |
| --- | --- | --- | --- |
| O | 7.44 | −1.016 | 0.767 |
| Al | 11.61 | 0.484 | 1.673 |
| Sc | 18.89 | −0.823 | −0.564 |
| Y | 36.13 | −0.997 | −0.007 |
| Hg | 77.04 | 0.836 | −1.671 |

Adding f times each sum gives |F| = 115.1 electrons. The line's strength is |F|² times the number of equivalent reflections, 2, times the Lorentz and polarisation factor (1 + cos²2θ)/(sin²θ·cos θ) = 112.8. Neutrons have the same form without the factor 1 + cos²2θ.

#### Lines

From 2θ = 3.1° to 70°, 419 distinct reflections reach 1% of the strongest for X-rays or for neutrons. These are the 150 strongest. Reflections that overlap are listed apart.

| h k l | d (Å) | 2θ (°) | Equivalents | X-ray F (electrons) | X-ray strength (strongest = 100) | Neutron F (fm) | Neutron strength (strongest = 100) |
| --- | --- | --- | --- | --- | --- | --- | --- |
| 0 0 1 | 9.6949 | 9.11 | 2 | 56.0 | 66.0 | 24.5 | 65.9 |
| 1 0 0 | 7.2469 | 12.20 | 2 | 72.1 | 60.7 | 9.5 | 5.6 |
| 0 1 0 | 7.1461 | 12.38 | 2 | 54.2 | 33.3 | 9.7 | 5.7 |
| 0 1 1 | 6.4848 | 13.64 | 2 | 81.9 | 62.3 | 5.2 | 1.3 |
| 1 0 1 | 5.8594 | 15.11 | 2 | 115.1 | 100.0 | 21.3 | 18.4 |
| 1 0 −1 | 5.7512 | 15.39 | 2 | 65.7 | 31.4 | 6.9 | 1.8 |
| 1 1 0 | 5.4472 | 16.26 | 2 | 52.3 | 17.8 | 10.6 | 3.9 |
| 1 1 1 | 5.1746 | 17.12 | 2 | 39.6 | 9.2 | 22.3 | 15.8 |
| 0 0 2 | 4.8475 | 18.29 | 2 | 79.3 | 32.1 | 6.1 | 1.0 |
| 1 −1 0 | 4.7921 | 18.50 | 2 | 78.6 | 30.8 | 13.0 | 4.6 |
| −1 1 1 | 4.5504 | 19.49 | 2 | 109.2 | 53.5 | 27.0 | 17.8 |
| 0 1 2 | 4.5058 | 19.69 | 2 | 79.5 | 27.8 | 1.9 | 0.1 |
| 1 1 −1 | 4.4136 | 20.10 | 2 | 37.8 | 6.0 | 19.2 | 8.5 |
| 1 −1 1 | 4.0800 | 21.77 | 2 | 73.2 | 19.1 | 2.2 | 0.1 |
| 1 0 2 | 4.0659 | 21.84 | 2 | 108.5 | 41.7 | 7.0 | 1.0 |
| −1 1 2 | 3.6680 | 24.25 | 2 | 141.3 | 56.8 | 34.1 | 18.7 |
| 0 2 1 | 3.6254 | 24.53 | 2 | 65.8 | 12.0 | 8.6 | 1.2 |
| 2 0 0 | 3.6235 | 24.55 | 2 | 98.7 | 27.0 | 23.4 | 8.6 |
| 0 2 0 | 3.5730 | 24.90 | 2 | 111.5 | 33.4 | 18.0 | 5.0 |
| 1 2 1 | 3.4355 | 25.91 | 2 | 169.2 | 70.8 | 35.4 | 17.7 |
| 2 0 1 | 3.4160 | 26.06 | 2 | 129.7 | 41.1 | 35.5 | 17.6 |
| 2 1 0 | 3.4119 | 26.10 | 2 | 106.8 | 27.8 | 33.9 | 16.0 |
| 1 2 0 | 3.3801 | 26.35 | 2 | 148.6 | 52.7 | 29.3 | 11.8 |
| 2 0 −1 | 3.3727 | 26.40 | 2 | 115.7 | 31.8 | 41.9 | 24.0 |
| 2 1 1 | 3.3521 | 26.57 | 2 | 76.3 | 13.7 | 23.1 | 7.2 |
| 0 2 2 | 3.2424 | 27.49 | 2 | 76.0 | 12.6 | 32.9 | 13.7 |
| 0 0 3 | 3.2316 | 27.58 | 2 | 109.1 | 25.8 | 35.3 | 15.7 |
| 0 1 3 | 3.2273 | 27.62 | 2 | 126.6 | 34.6 | 30.5 | 11.7 |
| 1 −1 2 | 3.1963 | 27.89 | 2 | 73.2 | 11.3 | 10.2 | 1.3 |
| 0 2 −1 | 3.1334 | 28.46 | 2 | 205.5 | 85.6 | 54.4 | 35.0 |
| 1 2 2 | 3.1127 | 28.66 | 2 | 151.5 | 45.9 | 29.1 | 9.9 |
| 2 1 −1 | 3.0995 | 28.78 | 2 | 143.8 | 40.9 | 42.4 | 20.8 |
| 2 −1 0 | 3.0774 | 28.99 | 2 | 157.6 | 48.4 | 30.1 | 10.4 |
| 1 1 3 | 3.0363 | 29.39 | 2 | 83.2 | 13.1 | 15.0 | 2.5 |
| −2 1 1 | 3.0029 | 29.73 | 2 | 169.7 | 53.2 | 29.6 | 9.5 |
| 1 2 −1 | 2.9934 | 29.82 | 2 | 94.4 | 16.3 | 10.4 | 1.2 |
| 1 0 3 | 2.9731 | 30.03 | 2 | 234.4 | 99.3 | 60.1 | 38.6 |
| 2 1 2 | 2.9701 | 30.06 | 2 | 90.0 | 14.6 | 27.6 | 8.1 |
| 1 0 −3 | 2.9304 | 30.48 | 2 | 145.1 | 36.9 | 44.7 | 20.8 |
| 2 0 2 | 2.9297 | 30.49 | 2 | 79.5 | 11.1 | 8.9 | 0.8 |
| 2 −1 1 | 2.8681 | 31.16 | 2 | 120.7 | 24.3 | 23.3 | 5.4 |
| −1 1 3 | 2.8673 | 31.17 | 2 | 160.0 | 42.7 | 35.1 | 12.3 |
| 2 2 1 | 2.7581 | 32.44 | 2 | 106.1 | 17.2 | 24.1 | 5.4 |
| 2 2 0 | 2.7236 | 32.86 | 2 | 117.0 | 20.4 | 23.4 | 4.9 |
| 0 2 3 | 2.7173 | 32.94 | 2 | 90.3 | 12.1 | 32.1 | 9.3 |
| −2 1 2 | 2.6970 | 33.19 | 2 | 147.5 | 31.7 | 26.4 | 6.2 |
| 1 2 3 | 2.6447 | 33.87 | 2 | 132.3 | 24.4 | 26.8 | 6.1 |
| 2 1 −2 | 2.6393 | 33.94 | 2 | 153.5 | 32.7 | 19.8 | 3.3 |
| 0 2 −2 | 2.6113 | 34.31 | 2 | 205.1 | 57.0 | 50.6 | 21.4 |
| 2 2 2 | 2.5873 | 34.64 | 2 | 119.2 | 18.9 | 29.9 | 7.3 |
| 1 1 −3 | 2.5782 | 34.77 | 2 | 124.5 | 20.4 | 31.3 | 8.0 |
| 1 2 −2 | 2.5241 | 35.54 | 2 | 85.4 | 9.2 | 5.0 | 0.2 |
| 2 −1 2 | 2.5093 | 35.75 | 2 | 105.1 | 13.7 | 17.3 | 2.3 |
| 2 2 −1 | 2.5044 | 35.83 | 2 | 120.4 | 17.9 | 26.9 | 5.6 |
| 0 1 4 | 2.4690 | 36.36 | 2 | 100.7 | 12.1 | 27.0 | 5.5 |
| 0 3 1 | 2.4430 | 36.76 | 2 | 100.0 | 11.7 | 15.6 | 1.8 |
| 2 0 3 | 2.4354 | 36.88 | 2 | 123.9 | 17.8 | 36.1 | 9.5 |
| 0 0 4 | 2.4237 | 37.06 | 2 | 58.9 | 4.0 | 79.8 | 46.0 |
| 1 3 1 | 2.4163 | 37.18 | 2 | 130.6 | 19.4 | 42.2 | 12.8 |
| −2 2 1 | 2.4039 | 37.38 | 2 | 96.1 | 10.4 | 21.2 | 3.2 |
| 3 1 0 | 2.3824 | 37.73 | 2 | 171.2 | 32.3 | 45.9 | 14.8 |
| 0 3 0 | 2.3820 | 37.73 | 2 | 92.8 | 9.5 | 3.6 | 0.1 |
| 3 1 1 | 2.3654 | 38.01 | 2 | 132.4 | 19.0 | 26.6 | 4.9 |
| 0 3 2 | 2.3561 | 38.17 | 2 | 115.0 | 14.2 | 34.6 | 8.2 |
| 1 3 2 | 2.3356 | 38.51 | 2 | 65.8 | 4.5 | 47.3 | 15.1 |
| 3 0 −1 | 2.3334 | 38.55 | 2 | 88.2 | 8.2 | 39.3 | 10.4 |
| −2 1 3 | 2.3228 | 38.73 | 2 | 95.8 | 9.5 | 22.2 | 3.3 |
| 1 0 4 | 2.3121 | 38.92 | 2 | 164.6 | 27.9 | 42.4 | 11.9 |
| 2 2 3 | 2.3027 | 39.09 | 2 | 151.9 | 23.5 | 48.4 | 15.4 |
| −1 1 4 | 2.2928 | 39.26 | 2 | 153.8 | 23.8 | 30.4 | 6.0 |
| 1 0 −4 | 2.2853 | 39.40 | 2 | 85.8 | 7.4 | 37.5 | 9.1 |
| −2 2 2 | 2.2752 | 39.58 | 2 | 40.5 | 1.6 | 59.5 | 22.8 |
| 3 1 −1 | 2.2650 | 39.76 | 2 | 170.0 | 28.3 | 71.0 | 32.1 |
| 2 −2 1 | 2.2553 | 39.94 | 2 | 86.2 | 7.2 | 71.0 | 31.9 |
| −1 3 1 | 2.2254 | 40.50 | 2 | 137.5 | 17.8 | 29.1 | 5.2 |
| 3 1 2 | 2.2220 | 40.57 | 2 | 49.0 | 2.2 | 68.6 | 29.0 |
| 2 1 −3 | 2.2124 | 40.75 | 2 | 130.7 | 15.8 | 29.9 | 5.5 |
| 2 2 −2 | 2.2068 | 40.86 | 2 | 117.7 | 12.8 | 37.7 | 8.6 |
| 1 −3 0 | 2.1819 | 41.35 | 2 | 112.7 | 11.4 | 33.7 | 6.7 |
| 1 3 −1 | 2.1768 | 41.45 | 2 | 86.9 | 6.7 | 105.7 | 66.2 |
| 0 2 −3 | 2.1681 | 41.62 | 2 | 95.7 | 8.1 | 25.8 | 3.9 |
| 0 3 3 | 2.1616 | 41.75 | 2 | 142.2 | 17.8 | 38.7 | 8.7 |
| −1 3 2 | 2.1564 | 41.86 | 2 | 139.9 | 17.1 | 26.2 | 4.0 |
| 3 2 1 | 2.1503 | 41.98 | 2 | 113.1 | 11.1 | 31.8 | 5.8 |
| 1 3 3 | 2.1485 | 42.02 | 2 | 184.0 | 29.3 | 125.3 | 90.8 |
| 3 0 −2 | 2.1455 | 42.08 | 2 | 79.8 | 5.5 | 38.8 | 8.7 |
| 3 2 0 | 2.1312 | 42.38 | 2 | 97.1 | 8.0 | 36.5 | 7.6 |
| 3 −1 1 | 2.1265 | 42.48 | 2 | 124.1 | 13.0 | 24.6 | 3.4 |
| 1 1 −4 | 2.0765 | 43.55 | 2 | 113.9 | 10.4 | 33.0 | 5.9 |
| −2 2 3 | 2.0646 | 43.81 | 2 | 185.4 | 27.1 | 130.6 | 91.6 |
| 3 1 −2 | 2.0631 | 43.85 | 2 | 96.6 | 7.4 | 116.7 | 73.0 |
| 1 −2 3 | 2.0414 | 44.34 | 2 | 142.1 | 15.5 | 56.4 | 16.7 |
| 2 −2 2 | 2.0400 | 44.37 | 2 | 99.7 | 7.6 | 126.8 | 84.4 |
| 3 1 3 | 2.0095 | 45.08 | 2 | 147.8 | 16.1 | 111.5 | 63.5 |
| 2 2 4 | 2.0037 | 45.22 | 2 | 150.7 | 16.7 | 38.0 | 7.3 |
| −1 3 3 | 2.0021 | 45.26 | 2 | 135.8 | 13.5 | 29.2 | 4.3 |
| 3 −1 2 | 1.9694 | 46.05 | 2 | 157.0 | 17.4 | 46.9 | 10.8 |
| 1 3 −2 | 1.9506 | 46.52 | 2 | 105.8 | 7.7 | 90.3 | 39.5 |
| 0 0 5 | 1.9390 | 46.82 | 2 | 59.6 | 2.4 | 79.0 | 29.9 |
| 0 3 4 | 1.9275 | 47.11 | 2 | 113.5 | 8.6 | 18.8 | 1.7 |
| 1 3 4 | 1.9201 | 47.30 | 2 | 169.4 | 19.0 | 93.0 | 40.7 |
| −1 1 5 | 1.8895 | 48.12 | 2 | 122.9 | 9.6 | 18.1 | 1.5 |
| 2 −3 0 | 1.8833 | 48.29 | 2 | 132.7 | 11.2 | 31.0 | 4.4 |
| 2 1 −4 | 1.8688 | 48.68 | 2 | 126.2 | 9.9 | 36.1 | 5.8 |
| −3 1 3 | 1.8662 | 48.76 | 2 | 115.2 | 8.2 | 42.9 | 8.2 |
| 1 −3 2 | 1.8565 | 49.03 | 2 | 125.1 | 9.6 | 29.6 | 3.9 |
| −2 2 4 | 1.8340 | 49.67 | 2 | 109.5 | 7.1 | 68.1 | 20.1 |
| 0 4 1 | 1.8313 | 49.75 | 2 | 67.4 | 2.7 | 43.2 | 8.0 |
| 2 −2 3 | 1.8099 | 50.38 | 2 | 130.1 | 9.7 | 65.0 | 17.9 |
| 2 −3 1 | 1.7938 | 50.86 | 2 | 140.1 | 11.0 | 32.6 | 4.4 |
| 1 2 −4 | 1.7917 | 50.93 | 2 | 119.2 | 8.0 | 40.0 | 6.6 |
| 1 4 0 | 1.7884 | 51.03 | 2 | 123.3 | 8.5 | 37.9 | 6.0 |
| 3 1 4 | 1.7846 | 51.14 | 2 | 57.8 | 1.9 | 68.3 | 19.2 |
| 3 −1 3 | 1.7794 | 51.30 | 2 | 144.6 | 11.5 | 45.0 | 8.3 |
| 4 1 −1 | 1.7572 | 52.00 | 2 | 103.6 | 5.7 | 45.6 | 8.3 |
| 1 −2 4 | 1.7494 | 52.25 | 2 | 158.6 | 13.3 | 48.3 | 9.3 |
| 1 1 −5 | 1.7286 | 52.93 | 2 | 135.7 | 9.5 | 37.5 | 5.5 |
| 1 3 −3 | 1.7254 | 53.03 | 2 | 92.1 | 4.3 | 71.7 | 20.0 |
| 1 3 5 | 1.6974 | 53.98 | 2 | 48.0 | 1.1 | 51.0 | 9.8 |
| 1 4 −1 | 1.6912 | 54.19 | 2 | 144.5 | 10.2 | 46.4 | 8.1 |
| 4 1 3 | 1.6344 | 56.24 | 2 | 140.6 | 8.8 | 45.1 | 7.2 |
| 1 1 6 | 1.6336 | 56.27 | 2 | 128.0 | 7.3 | 49.8 | 8.8 |
| 3 1 −4 | 1.6247 | 56.60 | 2 | 211.3 | 19.7 | 123.1 | 53.1 |
| −2 2 5 | 1.6195 | 56.80 | 2 | 161.8 | 11.5 | 94.3 | 31.0 |
| 2 −2 4 | 1.5982 | 57.63 | 2 | 136.5 | 7.9 | 106.0 | 38.3 |
| 3 1 5 | 1.5779 | 58.44 | 2 | 156.4 | 10.0 | 107.8 | 38.7 |
| −3 2 4 | 1.5722 | 58.67 | 2 | 135.3 | 7.4 | 52.2 | 9.0 |
| 4 3 1 | 1.5600 | 59.18 | 2 | 126.9 | 6.4 | 50.2 | 8.2 |
| −2 4 2 | 1.5392 | 60.06 | 2 | 116.6 | 5.2 | 53.0 | 9.0 |
| 4 1 −3 | 1.5316 | 60.39 | 2 | 118.7 | 5.4 | 53.4 | 9.1 |
| −4 1 3 | 1.5303 | 60.44 | 2 | 101.5 | 3.9 | 63.3 | 12.7 |
| 2 −4 0 | 1.5270 | 60.59 | 2 | 121.6 | 5.6 | 54.0 | 9.2 |
| 1 3 −4 | 1.5245 | 60.70 | 2 | 156.4 | 9.2 | 109.4 | 37.6 |
| 1 −2 5 | 1.5165 | 61.06 | 2 | 157.6 | 9.2 | 54.8 | 9.4 |
| 4 1 4 | 1.5073 | 61.47 | 2 | 127.2 | 5.9 | 51.2 | 8.1 |
| 1 3 6 | 1.5003 | 61.78 | 2 | 178.8 | 11.6 | 116.8 | 41.8 |
| 2 0 6 | 1.4865 | 62.42 | 2 | 156.5 | 8.7 | 46.7 | 6.6 |
| 4 3 3 | 1.4858 | 62.45 | 2 | 116.0 | 4.8 | 56.7 | 9.7 |
| 3 4 −1 | 1.4685 | 63.27 | 2 | 167.9 | 9.7 | 70.6 | 14.7 |
| 0 5 1 | 1.4618 | 63.60 | 2 | 111.5 | 4.2 | 54.9 | 8.8 |
| −2 2 6 | 1.4337 | 65.00 | 2 | 11.5 | 0.0 | 55.4 | 8.7 |
| 3 1 6 | 1.3995 | 66.79 | 2 | 80.2 | 2.0 | 73.6 | 14.8 |
| −1 5 1 | 1.3973 | 66.91 | 2 | 214.1 | 14.0 | 158.0 | 68.2 |
| −1 5 2 | 1.3969 | 66.93 | 2 | 115.8 | 4.1 | 139.6 | 53.2 |
| 5 −1 0 | 1.3865 | 67.50 | 2 | 202.9 | 12.3 | 192.4 | 100.0 |
| 4 4 1 | 1.3842 | 67.62 | 2 | 95.0 | 2.7 | 136.7 | 50.3 |
| 4 4 2 | 1.3791 | 67.91 | 2 | 214.6 | 13.6 | 154.3 | 63.8 |
| −5 1 1 | 1.3773 | 68.01 | 2 | 67.4 | 1.3 | 82.8 | 18.3 |
| 1 3 −5 | 1.3535 | 69.38 | 2 | 79.0 | 1.8 | 67.4 | 11.8 |
| 4 −2 3 | 1.3482 | 69.69 | 2 | 80.7 | 1.8 | 55.9 | 8.1 |

### Limits

Texture, absorption, anomalous scattering and diffuse scattering are left out. Each ordering is periodic, so lines that come only from its order would be weaker, broader or absent in a disordered sample. Neutrons are strongly absorbed by natural Hg, and that absorption is left out. No separate long-range electric term is added to the phonons, so the splitting of longitudinal from transverse optical modes is missing at Γ and rough near it.

## Local structure and the atoms' vibrations of polymorph F3

The phonons here are calculated in the learned interatomic potential that was used for the structure search.

Total scattering and X-ray absorption fine structure see distances between atoms, blurred by vibration. Neighbours tend to move together, so the blur is less than their separate motions would give. For two atoms joined by the unit vector d, the mean square relative displacement is σ² = d·U₁·d + d·U₂·d − 2⟨(d·u₁)(d·u₂)⟩, where U is an atom's own mean square displacement and the last term is summed over all the phonons with their phases.

Polymorph F3's values are those of ordering F3-1 (P1, 48 atoms) alone. It stands for 100% of the weight at 300 K, which is its own and that of any other orderings that weren't calculated and are assigned to it. It is periodic, so disorder among the sites isn't included.

### Polymorph F3

The phonons are the learned potential's, from a supercell of 3552 atoms and a mesh of 8×8×6 wave vectors. Distances are those of its static structure, with no thermal expansion.

#### Near contacts

Each row is a set of contacts that symmetry makes equal, in the first shell of its two elements. Two elements are listed if their shortest distance is within 1.25 times the larger of their nearest-neighbour distances. A shell ends at the widest gap in their distances that begins within 1.35 times the shortest. σ² is in Å². The last column is the share of the two atoms' separate motion at 300 K that their moving together removes.

| Pair | Length (Å) | In the primitive cell | σ² at 20 K | σ² at 100 K | σ² at 200 K | σ² at 300 K | σ² at 450 K | σ² at 600 K | Correlation |
| --- | --- | --- | --- | --- | --- | --- | --- | --- | --- |
| Al–O | 1.731 | 1 | 0.0022 | 0.0022 | 0.0022 | 0.0023 | 0.0026 | 0.0031 | 74% |
| Al–O | 1.736 | 1 | 0.0021 | 0.0021 | 0.0021 | 0.0023 | 0.0026 | 0.0030 | 68% |
| Al–O | 1.736 | 1 | 0.0021 | 0.0021 | 0.0021 | 0.0023 | 0.0026 | 0.0030 | 68% |
| Al–O | 1.739 | 1 | 0.0021 | 0.0021 | 0.0022 | 0.0023 | 0.0026 | 0.0030 | 67% |
| Al–O | 1.747 | 1 | 0.0022 | 0.0023 | 0.0023 | 0.0024 | 0.0028 | 0.0032 | 75% |
| Al–O | 1.754 | 1 | 0.0022 | 0.0022 | 0.0023 | 0.0024 | 0.0028 | 0.0033 | 66% |
| Al–O | 1.756 | 1 | 0.0022 | 0.0022 | 0.0023 | 0.0024 | 0.0028 | 0.0033 | 68% |
| Al–O | 1.759 | 1 | 0.0022 | 0.0022 | 0.0023 | 0.0024 | 0.0028 | 0.0033 | 65% |
| Al–O | 1.761 | 1 | 0.0022 | 0.0022 | 0.0023 | 0.0025 | 0.0028 | 0.0033 | 64% |
| Al–O | 1.761 | 1 | 0.0023 | 0.0023 | 0.0024 | 0.0025 | 0.0029 | 0.0034 | 69% |
| Al–O | 1.762 | 1 | 0.0022 | 0.0022 | 0.0023 | 0.0025 | 0.0028 | 0.0033 | 66% |
| Al–O | 1.765 | 1 | 0.0024 | 0.0024 | 0.0024 | 0.0026 | 0.0030 | 0.0035 | 67% |
| Al–O | 1.771 | 1 | 0.0023 | 0.0024 | 0.0024 | 0.0026 | 0.0030 | 0.0035 | 63% |
| Al–O | 1.776 | 1 | 0.0024 | 0.0024 | 0.0024 | 0.0026 | 0.0031 | 0.0036 | 70% |
| Al–O | 1.782 | 1 | 0.0024 | 0.0024 | 0.0025 | 0.0027 | 0.0031 | 0.0037 | 63% |
| Al–O | 1.785 | 1 | 0.0024 | 0.0024 | 0.0025 | 0.0026 | 0.0031 | 0.0037 | 66% |
| Al–O | 1.786 | 1 | 0.0025 | 0.0025 | 0.0026 | 0.0028 | 0.0033 | 0.0039 | 65% |
| Al–O | 1.791 | 1 | 0.0024 | 0.0024 | 0.0025 | 0.0027 | 0.0031 | 0.0037 | 59% |
| Al–O | 1.791 | 1 | 0.0024 | 0.0024 | 0.0025 | 0.0027 | 0.0032 | 0.0038 | 66% |
| Al–O | 1.791 | 1 | 0.0024 | 0.0024 | 0.0025 | 0.0027 | 0.0032 | 0.0038 | 64% |
| Al–O | 1.792 | 1 | 0.0025 | 0.0025 | 0.0026 | 0.0028 | 0.0034 | 0.0041 | 65% |
| Al–O | 1.794 | 1 | 0.0026 | 0.0026 | 0.0027 | 0.0030 | 0.0036 | 0.0043 | 70% |
| Al–O | 1.797 | 1 | 0.0025 | 0.0025 | 0.0026 | 0.0028 | 0.0033 | 0.0039 | 61% |
| Al–O | 1.798 | 1 | 0.0026 | 0.0026 | 0.0027 | 0.0030 | 0.0036 | 0.0043 | 69% |
| Al–O | 1.799 | 1 | 0.0025 | 0.0025 | 0.0026 | 0.0028 | 0.0033 | 0.0039 | 59% |
| Al–O | 1.808 | 1 | 0.0026 | 0.0026 | 0.0027 | 0.0030 | 0.0036 | 0.0043 | 67% |
| Al–O | 1.810 | 1 | 0.0026 | 0.0026 | 0.0027 | 0.0029 | 0.0035 | 0.0042 | 61% |
| Al–O | 1.816 | 1 | 0.0026 | 0.0026 | 0.0027 | 0.0030 | 0.0036 | 0.0043 | 60% |
| Al–O | 1.821 | 1 | 0.0027 | 0.0027 | 0.0028 | 0.0031 | 0.0037 | 0.0045 | 60% |
| Al–O | 1.821 | 1 | 0.0026 | 0.0026 | 0.0028 | 0.0030 | 0.0036 | 0.0044 | 57% |
| Al–O | 1.827 | 1 | 0.0027 | 0.0027 | 0.0028 | 0.0031 | 0.0038 | 0.0046 | 59% |
| Al–O | 1.836 | 1 | 0.0028 | 0.0028 | 0.0030 | 0.0033 | 0.0040 | 0.0049 | 56% |
| Al–O | 1.836 | 1 | 0.0027 | 0.0027 | 0.0029 | 0.0031 | 0.0038 | 0.0046 | 55% |
| Al–O | 1.839 | 1 | 0.0028 | 0.0028 | 0.0029 | 0.0032 | 0.0039 | 0.0048 | 55% |
| Al–O | 1.842 | 1 | 0.0028 | 0.0028 | 0.0030 | 0.0033 | 0.0040 | 0.0049 | 56% |
| Al–O | 1.843 | 1 | 0.0028 | 0.0029 | 0.0030 | 0.0033 | 0.0041 | 0.0050 | 56% |
| Al–O | 1.845 | 1 | 0.0028 | 0.0028 | 0.0030 | 0.0034 | 0.0042 | 0.0051 | 56% |
| Al–O | 1.849 | 1 | 0.0029 | 0.0029 | 0.0030 | 0.0034 | 0.0042 | 0.0051 | 54% |
| Al–O | 1.856 | 1 | 0.0029 | 0.0029 | 0.0031 | 0.0035 | 0.0043 | 0.0052 | 52% |
| Al–O | 1.862 | 1 | 0.0028 | 0.0029 | 0.0030 | 0.0034 | 0.0042 | 0.0051 | 52% |
| Al–O | 1.865 | 1 | 0.0029 | 0.0029 | 0.0031 | 0.0035 | 0.0043 | 0.0052 | 49% |
| Al–O | 1.865 | 1 | 0.0028 | 0.0028 | 0.0030 | 0.0033 | 0.0041 | 0.0050 | 49% |
| Al–O | 1.867 | 1 | 0.0030 | 0.0030 | 0.0032 | 0.0036 | 0.0044 | 0.0054 | 52% |
| Al–O | 1.867 | 1 | 0.0028 | 0.0028 | 0.0030 | 0.0033 | 0.0041 | 0.0050 | 48% |
| Al–O | 1.870 | 1 | 0.0029 | 0.0029 | 0.0031 | 0.0035 | 0.0043 | 0.0053 | 50% |
| Al–O | 1.872 | 1 | 0.0029 | 0.0029 | 0.0031 | 0.0034 | 0.0042 | 0.0052 | 48% |
| Al–O | 1.874 | 1 | 0.0031 | 0.0031 | 0.0033 | 0.0037 | 0.0046 | 0.0057 | 52% |
| Al–O | 1.883 | 1 | 0.0030 | 0.0031 | 0.0033 | 0.0037 | 0.0046 | 0.0056 | 51% |
| Al–O | 1.887 | 1 | 0.0030 | 0.0031 | 0.0033 | 0.0037 | 0.0047 | 0.0057 | 49% |
| Al–O | 1.887 | 1 | 0.0030 | 0.0030 | 0.0033 | 0.0037 | 0.0046 | 0.0057 | 45% |
| Al–O | 1.888 | 1 | 0.0031 | 0.0032 | 0.0034 | 0.0039 | 0.0049 | 0.0061 | 49% |
| Al–O | 1.893 | 1 | 0.0029 | 0.0030 | 0.0032 | 0.0037 | 0.0046 | 0.0057 | 49% |
| Al–O | 1.896 | 1 | 0.0032 | 0.0032 | 0.0035 | 0.0040 | 0.0050 | 0.0061 | 45% |
| Al–O | 1.896 | 1 | 0.0031 | 0.0031 | 0.0034 | 0.0038 | 0.0048 | 0.0059 | 44% |
| Al–O | 1.900 | 1 | 0.0031 | 0.0032 | 0.0034 | 0.0038 | 0.0048 | 0.0059 | 47% |
| Al–O | 1.901 | 1 | 0.0032 | 0.0032 | 0.0034 | 0.0039 | 0.0049 | 0.0061 | 49% |
| Al–O | 1.903 | 1 | 0.0031 | 0.0032 | 0.0034 | 0.0039 | 0.0050 | 0.0062 | 49% |
| Al–O | 1.906 | 1 | 0.0033 | 0.0034 | 0.0037 | 0.0043 | 0.0056 | 0.0070 | 48% |
| Al–O | 1.906 | 1 | 0.0032 | 0.0032 | 0.0035 | 0.0040 | 0.0051 | 0.0063 | 46% |
| Al–O | 1.915 | 1 | 0.0032 | 0.0032 | 0.0035 | 0.0040 | 0.0051 | 0.0063 | 45% |
| Al–O | 1.923 | 1 | 0.0032 | 0.0033 | 0.0036 | 0.0041 | 0.0052 | 0.0065 | 37% |
| Al–O | 1.933 | 1 | 0.0035 | 0.0036 | 0.0040 | 0.0047 | 0.0060 | 0.0076 | 41% |
| Al–O | 1.935 | 1 | 0.0036 | 0.0037 | 0.0040 | 0.0047 | 0.0061 | 0.0077 | 39% |
| Al–O | 1.952 | 1 | 0.0036 | 0.0037 | 0.0041 | 0.0048 | 0.0063 | 0.0079 | 34% |
| Al–O | 1.955 | 1 | 0.0034 | 0.0035 | 0.0039 | 0.0046 | 0.0060 | 0.0075 | 36% |
| Al–O | 1.961 | 1 | 0.0038 | 0.0039 | 0.0044 | 0.0053 | 0.0070 | 0.0088 | 35% |
| Al–O | 1.968 | 1 | 0.0039 | 0.0039 | 0.0044 | 0.0053 | 0.0070 | 0.0088 | 33% |
| Al–O | 1.970 | 1 | 0.0039 | 0.0039 | 0.0045 | 0.0054 | 0.0071 | 0.0090 | 35% |
| Al–O | 1.972 | 1 | 0.0036 | 0.0037 | 0.0042 | 0.0051 | 0.0066 | 0.0083 | 35% |
| Al–O | 1.976 | 1 | 0.0037 | 0.0038 | 0.0042 | 0.0051 | 0.0066 | 0.0084 | 35% |
| Al–O | 1.984 | 1 | 0.0037 | 0.0038 | 0.0043 | 0.0052 | 0.0068 | 0.0085 | 29% |
| Al–O | 1.991 | 1 | 0.0039 | 0.0040 | 0.0046 | 0.0055 | 0.0073 | 0.0093 | 29% |
| Al–O | 1.991 | 1 | 0.0038 | 0.0039 | 0.0045 | 0.0054 | 0.0071 | 0.0090 | 28% |
| Al–O | 1.994 | 1 | 0.0038 | 0.0040 | 0.0046 | 0.0056 | 0.0074 | 0.0093 | 31% |
| Al–O | 2.003 | 1 | 0.0041 | 0.0042 | 0.0050 | 0.0061 | 0.0082 | 0.0104 | 30% |
| Al–O | 2.003 | 1 | 0.0040 | 0.0041 | 0.0048 | 0.0059 | 0.0079 | 0.0100 | 25% |
| Al–O | 2.004 | 1 | 0.0041 | 0.0042 | 0.0049 | 0.0060 | 0.0080 | 0.0101 | 28% |
| Al–O | 2.004 | 1 | 0.0040 | 0.0042 | 0.0049 | 0.0060 | 0.0081 | 0.0103 | 26% |
| Al–O | 2.014 | 1 | 0.0039 | 0.0040 | 0.0047 | 0.0057 | 0.0076 | 0.0096 | 27% |
| Al–O | 2.016 | 1 | 0.0043 | 0.0045 | 0.0054 | 0.0067 | 0.0091 | 0.0116 | 25% |
| Al–O | 2.030 | 1 | 0.0042 | 0.0043 | 0.0052 | 0.0064 | 0.0086 | 0.0110 | 21% |
| Al–O | 2.053 | 1 | 0.0043 | 0.0045 | 0.0053 | 0.0066 | 0.0090 | 0.0115 | 20% |
| Al–O | 2.066 | 1 | 0.0048 | 0.0051 | 0.0064 | 0.0082 | 0.0113 | 0.0145 | 17% |
| Al–O | 2.071 | 1 | 0.0048 | 0.0051 | 0.0065 | 0.0084 | 0.0116 | 0.0150 | 11% |
| Al–O | 2.135 | 1 | 0.0049 | 0.0053 | 0.0067 | 0.0087 | 0.0120 | 0.0155 | 7% |
| Al–O | 2.173 | 1 | 0.0054 | 0.0059 | 0.0078 | 0.0103 | 0.0144 | 0.0187 | −2% |
| Al–O | 2.182 | 1 | 0.0052 | 0.0059 | 0.0080 | 0.0106 | 0.0149 | 0.0194 | −2% |
| Sc–O | 2.017 | 1 | 0.0028 | 0.0028 | 0.0030 | 0.0034 | 0.0043 | 0.0053 | 67% |
| Sc–O | 2.039 | 1 | 0.0029 | 0.0029 | 0.0032 | 0.0037 | 0.0047 | 0.0058 | 65% |
| Sc–O | 2.042 | 1 | 0.0032 | 0.0033 | 0.0037 | 0.0044 | 0.0058 | 0.0073 | 62% |
| Sc–O | 2.210 | 1 | 0.0034 | 0.0035 | 0.0040 | 0.0048 | 0.0064 | 0.0081 | 42% |
| Sc–O | 2.257 | 1 | 0.0036 | 0.0038 | 0.0048 | 0.0061 | 0.0083 | 0.0106 | 34% |
| Y–O | 2.250 | 1 | 0.0031 | 0.0033 | 0.0040 | 0.0050 | 0.0068 | 0.0087 | 59% |
| Y–O | 2.297 | 1 | 0.0033 | 0.0035 | 0.0043 | 0.0054 | 0.0074 | 0.0095 | 46% |
| Y–O | 2.339 | 1 | 0.0034 | 0.0036 | 0.0046 | 0.0059 | 0.0081 | 0.0105 | 41% |
| Y–O | 2.379 | 1 | 0.0031 | 0.0034 | 0.0044 | 0.0056 | 0.0077 | 0.0099 | 33% |
| Y–O | 2.402 | 1 | 0.0033 | 0.0036 | 0.0046 | 0.0058 | 0.0080 | 0.0103 | 35% |
| Y–O | 2.455 | 1 | 0.0035 | 0.0040 | 0.0054 | 0.0072 | 0.0100 | 0.0130 | 24% |
| Hg–O | 2.040 | 1 | 0.0020 | 0.0021 | 0.0024 | 0.0029 | 0.0037 | 0.0046 | 70% |
| Hg–O | 2.102 | 1 | 0.0021 | 0.0022 | 0.0026 | 0.0031 | 0.0040 | 0.0051 | 59% |

Where a shell is narrow, a measurement sees its thermal σ² and the static variance of its lengths added together. By kind, and split at any gap of over 0.2 Å, these are:

| Pair | Contacts in the primitive cell | Mean length (Å) | Static variance (Å²) | Thermal σ² at 20 K (Å²) | At 300 K | Range of lengths (Å) | Range of σ² at 300 K |
| --- | --- | --- | --- | --- | --- | --- | --- |
| Al–O | 87 | 1.882 | 0.0106 | 0.0031 | 0.0041 | 1.731 to 2.182 | 0.0023 to 0.0106 |
| Sc–O | 5 | 2.113 | 0.0100 | 0.0032 | 0.0045 | 2.017 to 2.257 | 0.0034 to 0.0061 |
| Y–O | 6 | 2.354 | 0.0046 | 0.0033 | 0.0058 | 2.250 to 2.455 | 0.0050 to 0.0072 |
| Hg–O | 2 | 2.071 | 0.0010 | 0.0021 | 0.0030 | 2.040 to 2.102 | 0.0029 to 0.0031 |

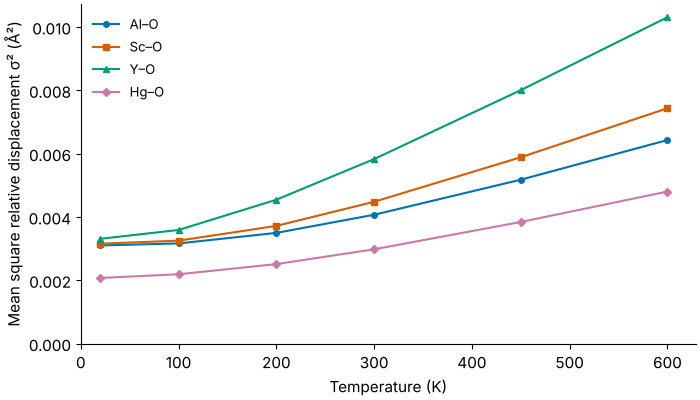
The mean σ² of each kind of near contact in F3. A stiff bond has a small value that rises slowly.

#### Pair distribution

Every pair within 13.5 Å adds a Gaussian of variance σ² at its distance. With ρᵢⱼ(r) the pairs of two elements per Å and per atom, each counted from both of its atoms, ρ the atoms per Å³ and w an element's weight, G(r) = Σ wᵢ·wⱼ·ρᵢⱼ(r)/(⟨w⟩²·r) − 4πr·ρ. Here ρ = 1/10.691. For X-rays w is taken as the atomic number, and for neutrons it is the natural element's scattering length in pymatgen's table. At 300 K, in 1/Å²:

| r (Å) | X-rays | neutrons |
| --- | --- | --- |
| 1.20 | −1.41 | −1.41 |
| 1.30 | −1.53 | −1.53 |
| 1.40 | −1.65 | −1.65 |
| 1.50 | −1.76 | −1.76 |
| 1.60 | −1.86 | −1.86 |
| 1.70 | −0.74 | −0.52 |
| 1.80 | 1.77 | 2.47 |
| 1.90 | 1.00 | 1.64 |
| 2.00 | 0.15 | 0.83 |
| 2.10 | −0.81 | −0.55 |
| 2.20 | −1.80 | −1.56 |
| 2.30 | −1.75 | −1.66 |
| 2.40 | −1.85 | −1.78 |
| 2.50 | −1.59 | −0.25 |
| 2.60 | −0.86 | 1.68 |
| 2.70 | −0.20 | 2.60 |
| 2.80 | 0.45 | 3.09 |
| 2.90 | −0.61 | 1.18 |
| 3.00 | −0.33 | −0.66 |
| 3.10 | 1.04 | −0.73 |
| 3.20 | 1.18 | −0.44 |
| 3.30 | 1.31 | −0.08 |
| 3.40 | 1.81 | 0.11 |
| 3.50 | 1.65 | −0.20 |
| 3.60 | 0.62 | −0.71 |
| 3.70 | −0.10 | −0.54 |
| 3.80 | 0.19 | −0.07 |
| 3.90 | 0.18 | −0.67 |
| 4.00 | −0.67 | −1.47 |
| 4.10 | −1.40 | −1.50 |
| 4.20 | −0.93 | −0.63 |
| 4.30 | 0.43 | 0.74 |
| 4.40 | 0.97 | 0.92 |
| 4.50 | 0.71 | 0.55 |
| 4.60 | 0.30 | 0.82 |
| 4.70 | 0.57 | 2.10 |
| 4.80 | 0.73 | 2.72 |
| 4.90 | 0.19 | 1.55 |
| 5.00 | −0.32 | 0.01 |
| 5.10 | −0.22 | −0.58 |
| 5.20 | −0.30 | −0.92 |
| 5.30 | −0.76 | −0.98 |
| 5.40 | −1.35 | −0.92 |
| 5.50 | −1.60 | −0.76 |
| 5.60 | −1.46 | −0.89 |
| 5.70 | −1.11 | −1.06 |
| 5.80 | −0.41 | −0.77 |
| 5.90 | 0.22 | −0.35 |
| 6.00 | −0.34 | −0.48 |
| 6.10 | −0.68 | −0.36 |
| 6.20 | −0.07 | 0.09 |
| 6.30 | 0.27 | −0.02 |
| 6.40 | 0.43 | 0.09 |
| 6.50 | 0.66 | 0.57 |
| 6.60 | 0.23 | 0.52 |
| 6.70 | −0.17 | 0.15 |
| 6.80 | −0.13 | −0.42 |
| 6.90 | 0.15 | −0.41 |
| 7.00 | 0.28 | 0.08 |
| 7.10 | 0.55 | 0.82 |
| 7.20 | 1.76 | 2.33 |
| 7.30 | 3.15 | 3.57 |
| 7.40 | 2.17 | 2.00 |
| 7.50 | 0.21 | −0.78 |
| 7.60 | −0.56 | −1.88 |
| 7.70 | −0.59 | −1.79 |
| 7.80 | −0.93 | −1.93 |
| 7.90 | −0.98 | −1.94 |
| 8.00 | −0.30 | −1.27 |

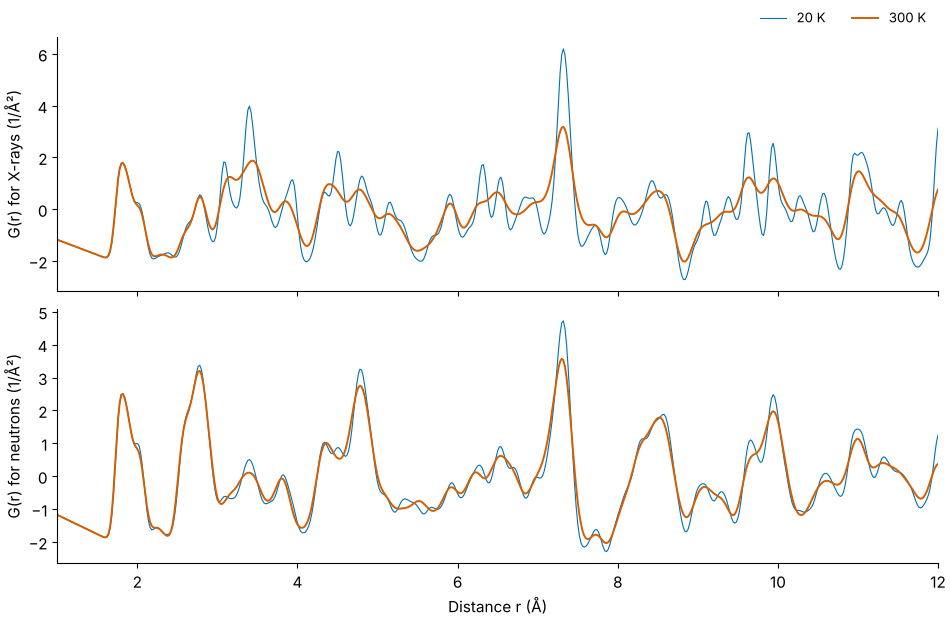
The reduced pair distribution function of F3 at 20 and 300 K, weighted for X-rays and for neutrons. The peaks' widths come from harmonic vibration alone, with no instrument's blur.

#### Kinetic energies and isotopes

An atom's kinetic energy K is half of its share of every mode's energy, and its mean force constant is its mass times its mean square angular frequency. K exceeds the classical 3kT/2 by an amount that, when hot, goes as the force constant over the mass, so among one element's sites the stiffest draws the heavy isotopes most. Modes too soft to count elsewhere are given their classical energy here. For a nominal isotope one unit heavier than the element's mean mass m, whether or not it has one, ln β = (K/kT − 3/2)/(m + 1), to first order in the mass. For the first site below at 300 K that is (60.801/25.852 − 1.5)/(16.00 + 1) = 50.11×10⁻³. Between two phases at equilibrium the difference of their 1000 ln β is the vibrational part of the fractionation, per thousand. In the heaviest elements the nucleus's size matters more.

| Element | Atoms | Nearest neighbour (Å) | K at 20 K (meV) | K at 300 K | K at 600 K | Force constant (N/m) | 1000 ln β at 300 K | At 600 K |
| --- | --- | --- | --- | --- | --- | --- | --- | --- |
| O | 1 | 1.845 | 52.160 | 60.801 | 89.716 | 321 | 50.11 | 13.84 |
| O | 1 | 1.747 | 43.442 | 56.175 | 87.221 | 256 | 39.59 | 11.00 |
| O | 1 | 1.865 | 49.080 | 58.729 | 88.526 | 289 | 45.40 | 12.48 |
| O | 1 | 1.867 | 47.871 | 57.715 | 87.891 | 271 | 43.09 | 11.76 |
| O | 1 | 1.782 | 52.071 | 61.045 | 89.924 | 327 | 50.67 | 14.07 |
| O | 1 | 1.843 | 46.706 | 57.007 | 87.502 | 261 | 41.48 | 11.32 |
| O | 1 | 1.896 | 45.367 | 56.208 | 87.056 | 249 | 39.66 | 10.81 |
| O | 1 | 1.736 | 50.231 | 60.574 | 89.850 | 328 | 49.60 | 13.99 |
| O | 1 | 1.771 | 52.433 | 61.527 | 90.253 | 336 | 51.77 | 14.45 |
| O | 1 | 1.991 | 43.860 | 55.050 | 86.370 | 231 | 37.03 | 10.03 |
| O | 1 | 1.731 | 39.903 | 53.934 | 85.937 | 221 | 34.49 | 9.54 |
| O | 1 | 1.870 | 51.083 | 60.127 | 89.347 | 311 | 48.58 | 13.42 |
| O | 1 | 1.761 | 51.462 | 60.919 | 89.952 | 329 | 50.38 | 14.10 |
| O | 1 | 1.865 | 52.791 | 61.312 | 90.037 | 329 | 51.28 | 14.20 |
| O | 1 | 1.759 | 50.730 | 60.941 | 90.054 | 333 | 50.43 | 14.22 |
| O | 1 | 1.765 | 41.214 | 54.168 | 85.979 | 221 | 35.02 | 9.58 |
| O | 1 | 1.887 | 49.189 | 58.714 | 88.502 | 288 | 45.37 | 12.45 |
| O | 1 | 1.739 | 51.983 | 61.793 | 90.583 | 348 | 52.37 | 14.82 |
| O | 1 | 1.785 | 50.096 | 60.616 | 89.832 | 326 | 49.69 | 13.97 |
| O | 1 | 1.836 | 49.137 | 58.728 | 88.509 | 288 | 45.40 | 12.46 |
| O | 1 | 1.970 | 44.481 | 55.475 | 86.617 | 237 | 37.99 | 10.31 |
| O | 1 | 1.762 | 49.436 | 59.857 | 89.373 | 314 | 47.97 | 13.45 |
| O | 1 | 1.761 | 41.250 | 54.337 | 86.091 | 225 | 35.40 | 9.71 |
| O | 1 | 1.952 | 45.133 | 55.962 | 86.900 | 245 | 39.10 | 10.63 |
| O | 1 | 1.791 | 53.034 | 61.953 | 90.526 | 344 | 52.73 | 14.76 |
| O | 1 | 1.754 | 51.677 | 61.525 | 90.390 | 342 | 51.76 | 14.60 |
| O | 1 | 1.736 | 50.819 | 60.899 | 90.030 | 332 | 50.34 | 14.19 |
| O | 1 | 1.756 | 50.974 | 61.490 | 90.409 | 343 | 51.68 | 14.62 |
| Al | 1 | 1.782 | 41.698 | 54.437 | 86.130 | 380 | 21.65 | 5.93 |
| Al | 1 | 1.856 | 40.279 | 53.138 | 85.325 | 343 | 19.85 | 5.37 |
| Al | 1 | 1.865 | 41.407 | 53.713 | 85.639 | 356 | 20.65 | 5.59 |
| Al | 1 | 1.816 | 40.691 | 53.615 | 85.624 | 357 | 20.51 | 5.58 |
| Al | 1 | 1.839 | 39.301 | 52.569 | 85.007 | 328 | 19.06 | 5.15 |
| Al | 1 | 1.786 | 41.610 | 54.827 | 86.406 | 393 | 22.19 | 6.12 |
| Al | 1 | 1.791 | 41.535 | 54.266 | 86.024 | 375 | 21.41 | 5.85 |
| Al | 1 | 1.862 | 40.329 | 53.093 | 85.298 | 341 | 19.79 | 5.35 |
| Al | 1 | 1.771 | 39.954 | 53.596 | 85.681 | 360 | 20.48 | 5.62 |
| Al | 1 | 1.759 | 44.405 | 56.572 | 87.436 | 441 | 24.60 | 6.83 |
| Al | 1 | 1.731 | 45.378 | 57.591 | 88.117 | 474 | 26.01 | 7.30 |
| Al | 1 | 1.808 | 40.908 | 53.843 | 85.762 | 363 | 20.83 | 5.67 |
| Al | 1 | 1.736 | 45.405 | 57.347 | 87.919 | 463 | 25.67 | 7.16 |
| Al | 1 | 1.792 | 41.138 | 54.028 | 85.885 | 369 | 21.08 | 5.76 |
| Al | 1 | 1.810 | 41.701 | 54.155 | 85.925 | 370 | 21.26 | 5.78 |
| Al | 1 | 1.736 | 44.976 | 57.354 | 87.979 | 467 | 25.68 | 7.20 |
| Sc | 1 | 2.017 | 26.551 | 45.912 | 81.321 | 274 | 6.00 | 1.58 |
| Y | 1 | 2.250 | 16.468 | 41.571 | 78.994 | 205 | 1.20 | 0.31 |
| Hg | 1 | 2.040 | 8.528 | 39.874 | 78.130 | 186 | 0.21 | 0.06 |
| Hg | 1 | 2.630 | 5.437 | 39.050 | 77.693 | 44 | 0.05 | 0.01 |

### Limits

The motion is harmonic, so the peaks are symmetric. These values have no error bar of their own. No separate long-range electric term is added to the phonons, so the splitting of longitudinal from transverse optical modes is missing at Γ and rough near it. Neutrons are strongly absorbed by natural Hg, and that absorption is left out.

## Optical properties of YScAl16Hg2O28 in polymorph F3

Values are for ordering F3-1 (P1) alone. It stands for 100% of this polymorph's weight at 300 K, which includes any orderings that have no DFT of their own.

#### Set-up

The cell has 48 atoms, and these vectors in Å, which fix the axes x, y and z and all fractional coordinates: a₁ = (7.2891, -0.0030, 0.0048); a₂ = (1.0039, 7.3032, 0.0010); a₃ = (0.4859, 2.2138, 9.6662). The ground state is that of r²SCAN+rVV10 in VASP, at 600 eV on a 3×3×2 mesh, with 278 valence electrons.

```
       N       E                     dE             d eps       ncg     rms          rms(c)
DAV:   1    -0.550559996003E+03   -0.55056E+03   -0.11241E+01  5472   0.173E+01    0.604E+00
DAV:   2    -0.550454361047E+03    0.10563E+00   -0.68840E-01  6776   0.545E+00    0.527E+00
DAV:   3    -0.550439958389E+03    0.14403E-01   -0.14403E-01  6808   0.195E+00    0.247E+00
DAV:   4    -0.550439211949E+03    0.74644E-03   -0.32682E-02  6648   0.108E+00    0.798E-01
DAV:   5    -0.550438019002E+03    0.11929E-02   -0.77200E-03  6488   0.488E-01    0.218E-01
DAV:   6    -0.550438009566E+03    0.94360E-05   -0.10107E-03  5656   0.195E-01    0.136E-01
DAV:   7    -0.550437985540E+03    0.24025E-04   -0.15360E-04  5400   0.794E-02    0.334E-02
DAV:   8    -0.550437977547E+03    0.79930E-05   -0.15039E-05  3040   0.416E-02
   1 F= -.55043798E+03 E0= -.55043798E+03  d E =-.277156E-36
```

Its density was then held while many empty bands were found on other meshes. ε₂ is the sum of the squared dipoles of all the vertical transitions at each energy, integrated by tetrahedra, and ε₁ follows from it by the Kramers–Kronig relation. This treats electrons and holes as independent, so it has no excitons, no local fields and no transitions that need a phonon. These are the optical run's main settings.

```
ENCUT = 600
NBANDS = 293
ISMEAR = -5
SIGMA = 0.03
METAGGA = R2SCAN
LUSE_VDW = True
BPARAM = 11.95
CPARAM = 0.0093
ICHARG = 11
LOPTICS = True
OMEGAMAX = 120
NEDOS = 12001
CSHIFT = 1e-06
```

#### Convergence

On the 2×2×2 mesh VASP's real part begins with the static tensor:

```
  frequency dependent      REAL DIELECTRIC FUNCTION (independent particle, no local field effects) density-density
     E(ev)        X           Y           Z          XY          YZ          ZX
    0.000000    3.326271    3.305132    3.236830   -0.037379   -0.027973   -0.006192
```

On the 3×3×3 mesh VASP's real part begins with the static tensor:

```
  frequency dependent      REAL DIELECTRIC FUNCTION (independent particle, no local field effects) density-density
     E(ev)        X           Y           Z          XY          YZ          ZX
    0.000000    3.300889    3.307767    3.249636   -0.040498   -0.026856   -0.005473
```

| Mesh | Distinct points | Bands | Complete to (eV) | Least direct gap (eV) | ε₁(0) along x | Along y | Along z | Mean |
| --- | --- | --- | --- | --- | --- | --- | --- | --- |
| 2×2×2 | 8 | 296 | 23.04 | 2.941 | 3.326 | 3.305 | 3.237 | 3.289 |
| 3×3×3 | 14 | 304 | 23.72 | 2.994 | 3.301 | 3.308 | 3.250 | 3.286 |

A run is complete up to its top band's lowest level, measured from the valence top. VASP rounds the number of bands up to suit its processors, so two meshes can have unlike numbers. The finer mesh is the one used from here on. As a check, the static limit was also summed directly from the dipoles at the mesh's points, as ε = 1 + (8π e²/V) Σ w r²/ΔE, where r² is the squared dipole as a mean over x, y and z, with e² = 14.400 eV Å, V = 514.57 Å³ and w each point's weight with its spins. That gives 3.285, against 3.286 from VASP. Up to 21 eV, where both runs are complete, this sum is 3.152 on the coarser mesh and 3.134 on the finer. The table shows how this sum and the oscillator strengths build up with the transitions' energy.

| Up to (eV) | ε₁(0) so far | Electrons' worth of strength |
| --- | --- | --- |
| 3 | 1.007 | 0.02 |
| 4 | 1.074 | 0.26 |
| 5 | 1.210 | 1.28 |
| 6 | 1.343 | 2.78 |
| 7 | 1.487 | 5.03 |
| 8 | 1.647 | 8.40 |
| 9 | 1.806 | 12.70 |
| 10 | 1.951 | 17.57 |
| 12 | 2.243 | 30.81 |
| 14 | 2.525 | 48.57 |
| 16 | 2.760 | 68.27 |
| 18 | 2.956 | 89.34 |
| 20 | 3.091 | 107.35 |
| 22 | 3.165 | 119.47 |
| 24 | 3.209 | 128.05 |
| 26 | 3.238 | 134.68 |
| 28 | 3.255 | 139.54 |
| 30 | 3.267 | 143.07 |
| all | 3.285 | 152.22 |

A complete set of bands would give about the cell's 278 electrons, so 126 are missing, all in transitions above 23.72 eV. One electron's strength at the energy ΔE adds (4π e² ħ²/mV)/ΔE² = 2.68 eV²/ΔE² to the static permittivity. So the permittivity here is too low, by at most 126 × 2.68/23.72² = 0.60, and by less as far as those transitions lie higher.

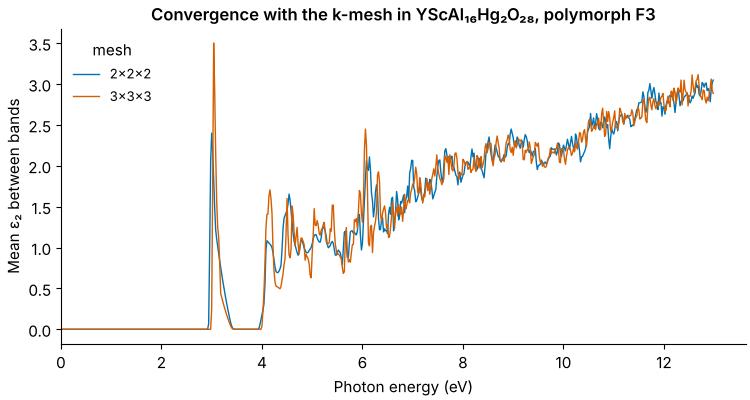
The mean ε₂ of transitions between bands on each k-mesh, as calculated, with no shift and no further smoothing.

#### The gap

The band edges were sought on the finer mesh and in a further run at the held density, at Γ and at the band edges' own points. These are VASP's levels in eV round the gap, where the edges and the least direct gap lie.

```
 k-point    13 :       0.3333   -0.3333    0.3333
  band No.  band energies     occupation
    138       4.6800      2.00000
    139       5.7812      2.00000
    140       8.7845      0.00000
    141       9.8071      0.00000
 k-point     2 :       0.0000    0.3333    0.0000
  band No.  band energies     occupation
    138       4.7144      2.00000
    139       5.6026      2.00000
    140       8.7114      0.00000
    141      10.1515      0.00000
 k-point     1 :      -0.3333    0.3333    0.3333
  band No.  band energies     occupation
    138       4.6932      2.00000
    139       5.7751      2.00000
    140       8.7688      0.00000
    141       9.8025      0.00000
```

So r²SCAN+rVV10 has the valence top at (0.333, -0.333, 0.333) and the conduction bottom at (0, 0.333, 0), and its gap is 8.7114 − 5.7812 = 2.930 eV. The least direct gap is 2.994 eV, at (-0.333, 0.333, 0.333).

A semilocal functional tends to make gaps too narrow, so the levels were calculated again in the hybrid HSE06. A gap needs fewer k-points than a spectrum does. It was run at 500 eV on a 3×3×2 mesh, with the band edges' own points added at no weight where the mesh lacks them. r²SCAN was run first with the same settings and no rVV10, to give the starting orbitals and a gap to compare with.

```
 k-point    10 :      -0.3333    0.3333    0.5000
  band No.  band energies     occupation
    138       4.6905      2.00000
    139       5.8059      2.00000
    140       8.8172      0.00000
    141       9.8917      0.00000
 k-point     3 :       0.0000    0.3333    0.0000
  band No.  band energies     occupation
    138       4.7269      2.00000
    139       5.6245      2.00000
    140       8.7585      0.00000
    141      10.2071      0.00000
```

Its gap is 8.7585 − 5.8059 = 2.953 eV, and its least direct gap among these few points 3.011 eV. The hybrid then took these settings and cycles.

```
ENCUT = 500
NBANDS = 152
GGA = PE
LHFCALC = True
HFSCREEN = 0.20787
PRECFOCK = Fast
```

```
       N       E                     dE             d eps       ncg     rms          rms(c)
DAV:   1    -0.423068369793E+03   -0.42307E+03   -0.51105E+00  4820   0.104E+01    0.152E+01
DAV:   2    -0.423117339526E+03   -0.48970E-01   -0.53649E-01  6456   0.391E+00    0.210E+01
DAV:   3    -0.423099721187E+03    0.17618E-01   -0.63505E-02  5992   0.140E+00    0.169E+01
DAV:   4    -0.423094978901E+03    0.47423E-02   -0.16795E-02  5760   0.622E-01    0.129E+01
DAV:   5    -0.423092667607E+03    0.23113E-02   -0.16815E-03  2344   0.309E-01    0.968E+00
DAV:   6    -0.423091230229E+03    0.14374E-02   -0.18986E-03  2460   0.361E-01    0.726E+00
DAV:   7    -0.423090408708E+03    0.82152E-03   -0.12657E-03  2236   0.356E-01    0.543E+00
DAV:   8    -0.423090009759E+03    0.39895E-03   -0.18699E-03  2196   0.346E-01
   1 F= -.42309001E+03 E0= -.42309001E+03  d E =-.487404E-97
```

These are its levels at every point that was run.

```
 k-point     1 :       0.0000    0.0000    0.0000
  band No.  band energies     occupation
    138       3.9399      2.00000
    139       5.1384      2.00000
    140       9.3734      0.00000
    141      10.5056      0.00000
 k-point     2 :       0.3333    0.0000    0.0000
  band No.  band energies     occupation
    138       3.9083      2.00000
    139       5.3779      2.00000
    140       9.2952      0.00000
    141      10.3070      0.00000
 k-point     3 :       0.0000    0.3333    0.0000
  band No.  band energies     occupation
    138       3.9438      2.00000
    139       5.2589      2.00000
    140       9.1144      0.00000
    141      10.5161      0.00000
 k-point     4 :       0.3333    0.3333    0.0000
  band No.  band energies     occupation
    138       3.9475      2.00000
    139       5.4047      2.00000
    140       9.1816      0.00000
    141      10.3087      0.00000
 k-point     5 :      -0.3333    0.3333    0.0000
  band No.  band energies     occupation
    138       3.9348      2.00000
    139       5.4311      2.00000
    140       9.1673      0.00000
    141      10.1230      0.00000
 k-point     6 :       0.0000    0.0000    0.5000
  band No.  band energies     occupation
    138       3.9576      2.00000
    139       5.2773      2.00000
    140       9.4682      0.00000
    141      10.5149      0.00000
 k-point     7 :       0.3333    0.0000    0.5000
  band No.  band energies     occupation
    138       3.8963      2.00000
    139       5.4387      2.00000
    140       9.3664      0.00000
    141      10.3111      0.00000
 k-point     8 :       0.0000    0.3333    0.5000
  band No.  band energies     occupation
    138       3.9300      2.00000
    139       5.3199      2.00000
    140       9.1411      0.00000
    141      10.5341      0.00000
 k-point     9 :       0.3333    0.3333    0.5000
  band No.  band energies     occupation
    138       3.9262      2.00000
    139       5.4389      2.00000
    140       9.2126      0.00000
    141      10.3021      0.00000
 k-point    10 :      -0.3333    0.3333    0.5000
  band No.  band energies     occupation
    138       3.9006      2.00000
    139       5.4577      2.00000
    140       9.1811      0.00000
    141      10.1412      0.00000
 k-point    11 :       0.3333   -0.3333    0.3333
  band No.  band energies     occupation
    138       3.9031      2.00000
    139       5.4541      2.00000
    140       9.1848      0.00000
    141      10.1403      0.00000
```

The valence top lies at (-0.333, 0.333, 0.5) and the conduction bottom at (0, 0.333, 0), so the gap is 9.1144 − 5.4577 = 3.657 eV. Among these points the least direct gap is 3.723 eV, at (-0.333, 0.333, 0.5). At the same settings the hybrid thus changes the gap by +0.704 eV. Those settings, with no rVV10, a lower cutoff and fewer points, take the gap from r²SCAN+rVV10's 2.930 to 2.953 eV, which no error bar here covers. Against the gap of the spectrum's own bands, HSE06's lies 3.6567 − 2.9302 = 0.7265 eV higher. Moving all their empty levels up by that puts their least direct gap at 2.994 + 0.727 = 3.72 eV.

For an error bar both were run again on a 2×2×2 mesh. First r²SCAN, then HSE06:

```
 k-point     6 :       0.5000    0.0000    0.5000
  band No.  band energies     occupation
    138       4.6661      2.00000
    139       5.8521      2.00000
    140       8.9523      0.00000
    141       9.9330      0.00000
 k-point     3 :       0.0000    0.5000    0.0000
  band No.  band energies     occupation
    138       4.7284      2.00000
    139       5.6597      2.00000
    140       8.6941      0.00000
    141      10.2668      0.00000
```

```
 k-point     6 :       0.5000    0.0000    0.5000
  band No.  band energies     occupation
    138       3.8766      2.00000
    139       5.4970      2.00000
    140       9.3266      0.00000
    141      10.2620      0.00000
 k-point     3 :       0.0000    0.5000    0.0000
  band No.  band energies     occupation
    138       3.9454      2.00000
    139       5.2974      2.00000
    140       9.0395      0.00000
    141      10.5472      0.00000
```

Here the gaps are 8.6941 − 5.8521 = 2.842 eV and 9.0395 − 5.4970 = 3.543 eV, so the hybrid's change is +0.700 eV. HSE06's gaps on the two meshes differ by |3.6567 − 3.5425| = 0.1142 eV.

Heavy atoms' orbitals make up part of the band edges, so r²SCAN was also run with spinors and spin–orbit coupling, self-consistently on a 2×2×2 mesh with the band edges' own points added. Without the coupling it gave edges that are already printed above. These are the edges with it, where each level holds one electron.

```
 k-point     6 :       0.5000    0.0000    0.5000
  band No.  band energies     occupation
    275       4.7054      1.00000
    276       4.7054      1.00000
    277       5.8492      1.00000
    278       5.8492      1.00000
    279       8.9401      0.00000
    280       8.9401      0.00000
    281       9.8860      0.00000
    282       9.8860      0.00000
 k-point     3 :       0.0000    0.5000    0.0000
  band No.  band energies     occupation
    275       4.7639      1.00000
    276       4.7639      1.00000
    277       5.6563      1.00000
    278       5.6563      1.00000
    279       8.6851      0.00000
    280       8.6851      0.00000
    281      10.1939      0.00000
    282      10.1939      0.00000
```

The gap goes from 8.6941 − 5.8521 = 2.842 eV to 8.6851 − 5.8492 = 2.836 eV, a change of -0.006 eV. Added to HSE06's gap, that gives 3.65 eV. The spectrum below leaves the coupling out.

#### Which transitions are allowed

A transition's oscillator strength along an axis is f = ΔE |r|² / (ħ²/2m), with r the dipole between its two states, read from VASP's file WAVEDER. It is added up over degenerate levels, for one spin. ħ²/2m is 3.810 eV Å². Here and below, physical constants are CODATA's. V1 is the highest filled band and C1 the lowest empty one. Here a transition counts as allowed if f reaches 0.05 along some axis, as forbidden if it stays under 0.001, and as weak in between. These are the lowest at the points of the further run, among those from at most the 11 highest filled bands to at most the 7 lowest empty ones, with r²SCAN+rVV10's own energies.

At (-0.333, 0.333, 0.333):

| ΔE (eV) | From | To | r² along x, y, z (Å²) | f along x | f along y | f along z | Kind |
| --- | --- | --- | --- | --- | --- | --- | --- |
| 2.994 | V1 (O p 45% and Hg s 40%) | C1 (O p 35% and Hg s 30%) | 0.2200, 0.3857, 0.0075 | 0.1728 | 0.3030 | 0.0059 | allowed |
| 4.027 | V1 (O p 45% and Hg s 40%) | C2 (Hg p 28%, Y d 25%, Sc d 15% and O p 14%) | 0.5947, 0.1112, 0.0130 | 0.6286 | 0.1175 | 0.0137 | allowed |
| 4.076 | V2 (O p 72% and Hg d 20%) | C1 (O p 35% and Hg s 30%) | 0.0611, 0.0339, 0.0132 | 0.0654 | 0.0363 | 0.0141 | allowed |
| 4.417 | V3 (O p 91%) | C1 (O p 35% and Hg s 30%) | 0.0000, 0.0849, 0.0670 | 0.0001 | 0.0984 | 0.0776 | allowed |
| 4.497 | V1 (O p 45% and Hg s 40%) | C3 (Sc d 82%) | 0.0150, 0.0367, 0.0046 | 0.0178 | 0.0433 | 0.0054 | weak |
| 4.544 | V4 (O p 95%) | C1 (O p 35% and Hg s 30%) | 0.0426, 0.0014, 0.0498 | 0.0509 | 0.0016 | 0.0594 | allowed |
| 4.618 | V1 (O p 45% and Hg s 40%) | C4 (Sc d 52%, Y d 26% and O p 11%) | 0.0312, 0.0191, 0.0453 | 0.0378 | 0.0232 | 0.0549 | allowed |
| 4.635 | V5 (O p 93%) | C1 (O p 35% and Hg s 30%) | 0.0005, 0.0212, 0.0008 | 0.0006 | 0.0258 | 0.0009 | weak |
| 4.700 | V1 (O p 45% and Hg s 40%) | C5 (Sc d 63%, O p 12% and Y d 12%) | 0.0337, 0.0086, 0.0316 | 0.0415 | 0.0106 | 0.0390 | weak |
| 4.736 | V6 (O p 94%) | C1 (O p 35% and Hg s 30%) | 0.0033, 0.0695, 0.0137 | 0.0042 | 0.0864 | 0.0170 | allowed |
| 4.824 | V7 (O p 95%) | C1 (O p 35% and Hg s 30%) | 0.0073, 0.0051, 0.0654 | 0.0092 | 0.0065 | 0.0828 | allowed |
| 4.855 | V1 (O p 45% and Hg s 40%) | C6 (Sc d 76% and O p 12%) | 0.0335, 0.0035, 0.0249 | 0.0427 | 0.0044 | 0.0318 | weak |

At (0, 0.333, 0):

| ΔE (eV) | From | To | r² along x, y, z (Å²) | f along x | f along y | f along z | Kind |
| --- | --- | --- | --- | --- | --- | --- | --- |
| 3.109 | V1 (O p 45% and Hg s 39%) | C1 (O p 35% and Hg s 28%) | 0.0023, 0.6575, 0.0063 | 0.0019 | 0.5365 | 0.0052 | allowed |
| 3.997 | V2 (O p 72% and Hg d 19%) | C1 (O p 35% and Hg s 28%) | 0.0563, 0.0217, 0.0151 | 0.0591 | 0.0228 | 0.0158 | allowed |
| 4.465 | V3 (O p 91%) | C1 (O p 35% and Hg s 28%) | 0.0001, 0.0212, 0.0335 | 0.0001 | 0.0248 | 0.0393 | weak |
| 4.522 | V4 (O p 93%) | C1 (O p 35% and Hg s 28%) | 0.0042, 0.0315, 0.0516 | 0.0050 | 0.0374 | 0.0613 | allowed |
| 4.549 | V1 (O p 45% and Hg s 39%) | C2 (Sc d 29%, Y d 23%, Hg p 19% and O p 14%) | 0.2308, 0.0201, 0.0015 | 0.2756 | 0.0239 | 0.0018 | allowed |
| 4.567 | V5 (O p 95%) | C1 (O p 35% and Hg s 28%) | 0.0137, 0.0122, 0.0170 | 0.0164 | 0.0146 | 0.0204 | weak |
| 4.620 | V6 (O p 94%) | C1 (O p 35% and Hg s 28%) | 0.0048, 0.0078, 0.0714 | 0.0058 | 0.0095 | 0.0865 | allowed |
| 4.707 | V1 (O p 45% and Hg s 39%) | C3 (Sc d 74% and O p 11%) | 0.0121, 0.0103, 0.0101 | 0.0150 | 0.0127 | 0.0125 | weak |
| 4.741 | V7 (O p 96%) | C1 (O p 35% and Hg s 28%) | 0.0140, 0.0004, 0.0202 | 0.0175 | 0.0006 | 0.0252 | weak |
| 4.769 | V1 (O p 45% and Hg s 39%) | C4 (Sc d 61%, Y d 18% and O p 11%) | 0.0279, 0.0001, 0.0170 | 0.0350 | 0.0001 | 0.0213 | weak |
| 4.793 | V8 (O p 95%) | C1 (O p 35% and Hg s 28%) | 0.0110, 0.0224, 0.0179 | 0.0139 | 0.0282 | 0.0226 | weak |
| 4.874 | V9 (O p 92%) | C1 (O p 35% and Hg s 28%) | 0.0149, 0.0044, 0.0222 | 0.0191 | 0.0056 | 0.0284 | weak |

At Γ:

| ΔE (eV) | From | To | r² along x, y, z (Å²) | f along x | f along y | f along z | Kind |
| --- | --- | --- | --- | --- | --- | --- | --- |
| 3.443 | V1 (O p 42% and Hg s 37%) | C1 (O p 34% and Hg s 34%) | 0.0010, 0.0077, 0.0015 | 0.0009 | 0.0069 | 0.0013 | weak |
| 4.224 | V2 (O p 72% and Hg d 20%) | C1 (O p 34% and Hg s 34%) | 0.0435, 0.0364, 0.0040 | 0.0483 | 0.0403 | 0.0044 | weak |
| 4.627 | V3 (O p 92%) | C1 (O p 34% and Hg s 34%) | 0.0017, 0.0113, 0.0014 | 0.0020 | 0.0138 | 0.0016 | weak |
| 4.652 | V1 (O p 42% and Hg s 37%) | C2 (Sc d 29%, Hg p 22%, Y d 21% and O p 11%) | 0.1172, 0.1070, 0.0008 | 0.1431 | 0.1306 | 0.0010 | allowed |
| 4.716 | V4 (O p 94%) | C1 (O p 34% and Hg s 34%) | 0.0424, 0.0260, 0.0928 | 0.0524 | 0.0322 | 0.1149 | allowed |
| 4.734 | V1 (O p 42% and Hg s 37%) | C3 (Sc d 68%) | 0.0368, 0.0920, 0.0025 | 0.0457 | 0.1143 | 0.0032 | allowed |
| 4.748 | V5 (O p 95%) | C1 (O p 34% and Hg s 34%) | 0.0126, 0.0200, 0.0189 | 0.0158 | 0.0249 | 0.0235 | weak |
| 4.858 | V6 (O p 96%) | C1 (O p 34% and Hg s 34%) | 0.0071, 0.0520, 0.0001 | 0.0091 | 0.0663 | 0.0001 | allowed |
| 4.906 | V1 (O p 42% and Hg s 37%) | C4 (Sc d 78% and O p 11%) | 0.0010, 0.0320, 0.0060 | 0.0013 | 0.0412 | 0.0077 | weak |
| 4.940 | V7 (O p 95%) | C1 (O p 34% and Hg s 34%) | 0.0012, 0.0048, 0.0646 | 0.0016 | 0.0063 | 0.0838 | allowed |
| 4.976 | V1 (O p 42% and Hg s 37%) | C5 (Sc d 63% and O p 16%) | 0.0186, 0.0075, 0.0000 | 0.0244 | 0.0097 | 0.0001 | weak |
| 5.039 | V8 (O p 90%) | C1 (O p 34% and Hg s 34%) | 0.0000, 0.0048, 0.0192 | 0.0000 | 0.0063 | 0.0255 | weak |

The lowest transition, at (-0.333, 0.333, 0.333), goes from O p 45% and Hg s 40% to O p 35% and Hg s 30%. It is allowed, with f = 0.303 along y.

#### The spectrum

These are rows of VASP's imaginary part, every 0.1 eV and then every 0.5, on the 3×3×3 mesh, from just under the gap, before any shift.

```
  frequency dependent IMAGINARY DIELECTRIC FUNCTION (independent particle, no local field effects) density-density
     E(ev)      X         Y         Z        XY        YZ        ZX
    2.700000    0.000000    0.000000    0.000000    0.000000    0.000000    0.000000
    2.800000    0.000000    0.000000    0.000000    0.000000    0.000000    0.000000
    2.900000    0.000000    0.000000    0.000000    0.000000    0.000000    0.000000
    3.000000    0.118581    0.211430    0.004684    0.048349    0.004085   -0.014427
    3.100000    2.006284    2.557173    0.093813    0.109247   -0.068204   -0.252619
    3.200000    0.508727    0.612948    0.043824    0.074939   -0.012630   -0.059589
    3.300000    0.222022    0.276517    0.022423    0.035643   -0.006787   -0.024417
    3.400000    0.019948    0.025618    0.001696    0.003407   -0.000533   -0.001243
    3.500000    0.000000    0.000000    0.000000    0.000000    0.000000    0.000000
    3.600000    0.000000    0.000000    0.000000    0.000000    0.000000    0.000000
    3.700000    0.000000    0.000000    0.000000    0.000000    0.000000    0.000000
    3.800000    0.000000    0.000000    0.000000    0.000000    0.000000    0.000000
    3.900000    0.000000    0.000000    0.000000    0.000000    0.000000    0.000000
    4.000000    0.029904    0.012921    0.009163   -0.018827    0.008742   -0.014173
    4.100000    3.219533    0.966221    0.205249   -1.092661    0.169550   -0.444976
    4.200000    3.527479    0.715634    0.136856   -0.877429    0.069067   -0.375082
    4.300000    1.300681    0.230782    0.032485   -0.299259   -0.024288   -0.073982
    4.400000    1.183060    0.433366    0.204979   -0.286566   -0.202125   -0.078619
    4.500000    1.592670    2.328452    0.744012   -0.162778   -0.481372   -0.134476
    4.600000    1.229110    1.538295    2.268949    0.322575   -0.316912   -0.717425
    4.700000    1.027578    1.044915    1.610688    0.293277   -0.111197   -0.077239
    4.800000    0.905244    0.943810    1.494027    0.176711   -0.279499    0.005601
    4.900000    0.697522    0.811717    1.151781   -0.105176   -0.214616    0.029608
    5.000000    0.506370    1.264826    1.274021   -0.274036   -0.086541    0.078609
    5.100000    0.728425    1.777605    1.521206   -0.195076    0.161283   -0.075200
    5.200000    1.085602    1.098666    1.499869   -0.248601    0.212864   -0.052163
    5.300000    0.942757    0.631342    1.510565   -0.223594    0.068866   -0.106853
    5.400000    1.187870    0.662130    3.047343   -0.302329    0.025052   -0.223375
    5.500000    0.622149    0.406831    1.703556   -0.185439   -0.073721   -0.319824
    5.600000    0.513196    0.483280    1.151065   -0.223579   -0.140410   -0.035008
    5.700000    0.658693    0.667228    1.251755   -0.221852   -0.205226   -0.002594
    5.800000    0.948389    0.874681    1.224855   -0.248912   -0.281608    0.193221
    5.900000    1.323300    0.821078    1.470615   -0.060830   -0.256652   -0.053943
    6.000000    1.380478    0.742296    1.750886    0.085573    0.053671    0.255904
    6.100000    1.414850    1.047061    2.590763    0.021674    0.225276    0.435618
    6.200000    0.949223    0.766670    1.031720   -0.022265   -0.039802    0.077402
    6.300000    1.549751    2.093661    2.238445   -0.190616   -0.353004    0.561261
    6.400000    1.297341    1.339926    1.596635    0.186870   -0.004886    0.370453
    6.500000    1.013912    1.511939    1.295580   -0.187513   -0.011516    0.224800
    6.600000    1.355082    1.559344    1.716665   -0.110387   -0.175032    0.285604
    6.700000    1.384783    1.252917    1.489037   -0.035793   -0.057903    0.262205
    6.800000    1.212884    1.230651    1.354119   -0.015366   -0.138501    0.080252
    6.900000    1.458986    1.483208    1.788813   -0.072258    0.087633   -0.014729
    7.000000    1.578506    1.696362    2.032732    0.000539    0.069141    0.124312
    7.100000    1.611987    1.422727    1.894393   -0.150499    0.017448    0.144697
    7.200000    1.392356    1.410897    1.717330    0.060999   -0.088387    0.200600
    7.300000    1.500668    1.680860    1.848542   -0.123005   -0.247961    0.042660
    7.400000    1.615554    1.739626    2.160225   -0.057325   -0.307190    0.349832
    7.500000    1.562221    2.077426    2.155256    0.070609   -0.136561    0.279569
    7.600000    1.610245    1.942086    1.866357    0.112393   -0.123281    0.128991
    7.700000    1.954064    2.288343    2.359425    0.018771    0.006799   -0.078484
    7.800000    1.765421    1.874987    2.225866    0.033509   -0.151961    0.078069
    7.900000    1.563043    2.150677    2.033317   -0.001665   -0.087770    0.189757
    8.000000    1.717447    2.577279    2.062570    0.087766    0.058334    0.177521
    8.100000    1.655160    2.108632    2.048409   -0.059857    0.006815    0.014741
    8.200000    1.664017    1.937426    2.177233   -0.080155   -0.023306    0.027709
    8.300000    1.900693    2.151790    2.353293    0.033984   -0.087678    0.027411
    8.400000    1.776447    2.133149    2.233573    0.131368   -0.166468    0.043419
    8.500000    1.889686    2.253867    2.446024    0.050206   -0.127884   -0.110428
    8.600000    1.908878    2.035788    2.026036   -0.039692   -0.156900    0.071785
    8.700000    1.919748    2.401326    2.359524    0.150008    0.113264    0.044155
    8.800000    2.024250    2.367551    1.943033    0.051037    0.029298    0.206671
    8.900000    2.212508    2.516143    2.466240   -0.047524   -0.032333    0.052995
    9.000000    2.219791    1.901624    2.195688   -0.028524   -0.073214    0.025203
    9.100000    2.339169    2.097704    2.557011    0.053020    0.010999    0.016133
    9.200000    2.118174    1.917153    2.146448    0.082617    0.005141   -0.072589
    9.300000    2.036060    1.930968    2.556601    0.024306   -0.071688    0.106797
    9.400000    2.062591    1.818995    2.388253   -0.010823   -0.060994   -0.100697
    9.500000    2.106722    2.219656    2.564104   -0.066056   -0.141027    0.068111
    9.600000    1.883183    1.875152    2.338580   -0.014383    0.035784   -0.056337
    9.700000    2.009284    2.064278    2.324311   -0.131554   -0.025906    0.127234
    9.800000    2.047995    1.967950    2.516171   -0.055818    0.103996    0.107431
    9.900000    1.897780    1.910476    2.789725    0.031248    0.045241   -0.025958
   10.000000    2.005536    2.129128    2.486632   -0.033800   -0.012986    0.051376
   10.100000    1.971607    2.163478    2.511564    0.020390    0.135296   -0.055522
   10.200000    2.091397    2.044652    2.606921    0.043547   -0.008725   -0.059326
   10.300000    1.982954    2.316021    2.543150    0.010123    0.126668    0.073642
   10.400000    2.024674    2.526647    2.790554   -0.018566    0.147683    0.030894
   10.500000    2.308085    2.488319    2.868895    0.049255    0.183009   -0.043010
   10.600000    2.383925    2.540449    2.670042    0.117891    0.124182    0.087707
   10.700000    2.453958    2.766951    2.622250    0.181151    0.077506    0.099919
   10.800000    2.272554    2.760432    2.501634   -0.235005    0.104217    0.067022
   10.900000    2.593080    2.881273    2.588908    0.057600    0.088470   -0.007798
   11.000000    2.595627    2.468558    2.674404   -0.013399    0.044691   -0.092770
   11.100000    2.509555    2.645256    2.349465   -0.102878    0.006872    0.097032
   11.200000    2.458636    2.703206    2.315550    0.076792    0.179439   -0.006563
   11.300000    2.459124    2.839152    2.471942    0.129163   -0.004917    0.021598
   11.400000    2.563176    2.630797    2.196273   -0.125434    0.050982    0.008379
   11.500000    2.719430    2.788079    2.520132   -0.020822    0.179373   -0.061107
   11.600000    3.001771    3.059572    2.433271    0.101063    0.115986    0.084020
   11.700000    2.987581    3.155465    2.396426    0.139337    0.010310    0.036207
   11.800000    3.069561    3.132350    2.266768    0.114499    0.159283    0.059674
   11.900000    3.026004    2.945452    2.185662   -0.135535   -0.016347   -0.021442
   12.000000    2.997580    3.053019    2.157448   -0.148693    0.009723    0.153767
   12.100000    2.908007    3.202895    2.127543   -0.058355    0.074269    0.153297
   12.200000    3.430796    3.240054    2.334017   -0.012723    0.033386    0.006453
   12.300000    3.330874    3.248626    2.221413   -0.025766    0.067377   -0.029928
   12.400000    3.491823    3.697581    2.144486   -0.035599   -0.016271    0.075550
   12.500000    3.098352    3.318490    2.233836   -0.128153    0.110371    0.084821
   12.600000    3.012584    3.370018    2.216069   -0.135610    0.115948    0.056950
   12.700000    3.220473    3.369928    2.305321   -0.241493   -0.051664    0.051865
   12.800000    3.265091    3.332475    2.201330   -0.019744    0.001963   -0.085037
   12.900000    3.082837    3.329438    2.168119    0.050513    0.055245    0.030830
   13.000000    3.306414    3.132426    2.167737    0.052391   -0.024495   -0.013073
   13.500000    2.999217    3.159952    2.433321    0.000670    0.006084   -0.007161
   14.000000    3.088042    3.020970    2.898028   -0.036407    0.012345   -0.018519
   14.500000    2.811685    2.632520    3.005631    0.125574    0.050012   -0.047500
   15.000000    2.665061    2.626991    2.672511    0.039618    0.033944   -0.084414
   15.500000    2.738762    2.691040    2.903599   -0.111482   -0.026916   -0.062541
   16.000000    2.661642    2.804927    2.984776   -0.010896    0.013496   -0.061043
   16.500000    2.681842    2.735960    2.856989   -0.076780   -0.122906   -0.058273
   17.000000    2.513130    2.596636    2.669270    0.022270    0.012479   -0.040157
   17.500000    2.513258    2.405115    2.651479    0.039792    0.000427    0.079264
   18.000000    2.414145    2.294562    2.314183    0.051296    0.016814    0.031767
   18.500000    2.256242    2.275067    2.151154    0.017106   -0.019648   -0.055348
   19.000000    2.029411    2.043596    2.002448    0.030882   -0.020155   -0.087211
   19.500000    1.929460    1.903743    1.880025   -0.050304   -0.002454   -0.004216
   20.000000    1.546419    1.592571    1.383358   -0.019306    0.046389    0.025361
   20.500000    1.330939    1.358937    1.165104    0.018600    0.029181   -0.056063
   21.000000    1.235285    1.359172    1.165711   -0.020855    0.016082    0.006413
   21.500000    1.065843    1.002033    0.974231    0.016669   -0.019543    0.029548
   22.000000    0.988536    0.946921    0.929320    0.030031   -0.073826   -0.013141
   22.500000    0.846308    0.891804    0.846395    0.041461    0.025113    0.018395
   23.000000    0.758538    0.789906    0.803140    0.010530   -0.006016   -0.019793
   23.500000    0.707655    0.659239    0.655190    0.013802    0.030846   -0.025173
```

Every transition under 30 eV was moved up by the 0.727 eV that brings the gap to HSE06's, with its dipole kept, and ε₁ was found again. That takes the mean static permittivity from 3.29 to 3.12, with principal values from 3.08 to 3.18.

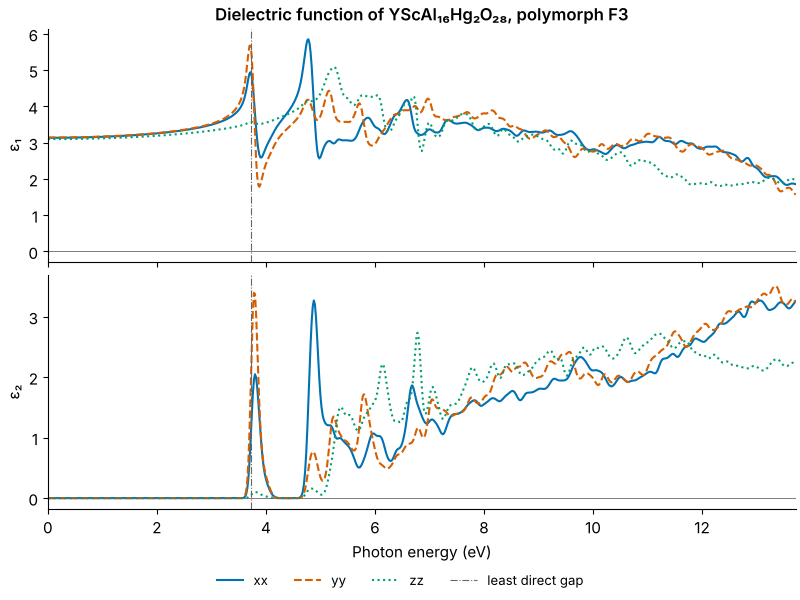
The real (top) and imaginary (bottom) diagonal parts of the dielectric tensor from independent transitions in r²SCAN+rVV10, moved up by 0.73 eV to HSE06's gap, smoothed by 0.05 eV.

The table gives the tensor that results, in the axes above, each value as a mean over 0.02 eV. The complex index is n + ik = √ε, the absorption coefficient is α = 4πk/λ, and the reflectance face on is |(√ε − 1)/(√ε + 1)|². In the table n, k and α are those of the mean of the tensor's diagonal, and R is the mean over its three principal polarisations.

| Energy (eV) | ε₁ xx | ε₁ yy | ε₁ zz | ε₁ xy | ε₁ xz | ε₁ yz | ε₂ xx | ε₂ yy | ε₂ zz | ε₂ xy | ε₂ xz | ε₂ yz | n | k | α (1/µm) | R (%) |
| --- | --- | --- | --- | --- | --- | --- | --- | --- | --- | --- | --- | --- | --- | --- | --- | --- |
| 0.0 | 3.13 | 3.14 | 3.10 | -0.04 | 0.00 | -0.02 | 0.00 | 0.00 | 0.00 | 0.00 | 0.00 | 0.00 | 1.767 | 0.000 | 0.00 | 7.7 |
| 0.5 | 3.14 | 3.15 | 3.10 | -0.04 | 0.00 | -0.02 | 0.00 | 0.00 | 0.00 | 0.00 | 0.00 | 0.00 | 1.769 | 0.000 | 0.00 | 7.7 |
| 1.0 | 3.16 | 3.17 | 3.12 | -0.04 | 0.00 | -0.02 | 0.00 | 0.00 | 0.00 | 0.00 | 0.00 | 0.00 | 1.775 | 0.000 | 0.00 | 7.8 |
| 1.5 | 3.20 | 3.20 | 3.15 | -0.04 | -0.01 | -0.03 | 0.00 | 0.00 | 0.00 | 0.00 | 0.00 | 0.00 | 1.784 | 0.000 | 0.00 | 7.9 |
| 2.0 | 3.25 | 3.26 | 3.19 | -0.04 | -0.01 | -0.03 | 0.00 | 0.00 | 0.00 | 0.00 | 0.00 | 0.00 | 1.799 | 0.000 | 0.00 | 8.1 |
| 2.5 | 3.34 | 3.35 | 3.25 | -0.04 | -0.01 | -0.03 | 0.00 | 0.00 | 0.00 | 0.00 | 0.00 | 0.00 | 1.821 | 0.000 | 0.00 | 8.5 |
| 2.8 | 3.42 | 3.44 | 3.29 | -0.04 | -0.02 | -0.03 | 0.00 | 0.00 | 0.00 | 0.00 | 0.00 | 0.00 | 1.840 | 0.000 | 0.00 | 8.7 |
| 2.9 | 3.45 | 3.48 | 3.31 | -0.04 | -0.02 | -0.03 | 0.00 | 0.00 | 0.00 | 0.00 | 0.00 | 0.00 | 1.848 | 0.000 | 0.00 | 8.9 |
| 3.0 | 3.49 | 3.52 | 3.33 | -0.04 | -0.02 | -0.03 | 0.00 | 0.00 | 0.00 | 0.00 | 0.00 | 0.00 | 1.857 | 0.000 | 0.00 | 9.0 |
| 3.1 | 3.54 | 3.57 | 3.35 | -0.03 | -0.03 | -0.04 | 0.00 | 0.00 | 0.00 | 0.00 | 0.00 | 0.00 | 1.867 | 0.000 | 0.00 | 9.1 |
| 3.2 | 3.59 | 3.64 | 3.37 | -0.03 | -0.03 | -0.04 | 0.00 | 0.00 | 0.00 | 0.00 | 0.00 | 0.00 | 1.880 | 0.000 | 0.00 | 9.3 |
| 3.3 | 3.66 | 3.72 | 3.40 | -0.02 | -0.04 | -0.04 | 0.00 | 0.00 | 0.00 | 0.00 | 0.00 | 0.00 | 1.895 | 0.000 | 0.00 | 9.6 |
| 3.4 | 3.75 | 3.84 | 3.42 | -0.01 | -0.05 | -0.04 | 0.00 | 0.00 | 0.00 | 0.00 | 0.00 | 0.00 | 1.916 | 0.000 | 0.00 | 9.9 |
| 3.5 | 3.88 | 4.03 | 3.45 | 0.01 | -0.06 | -0.05 | 0.00 | 0.00 | 0.00 | 0.00 | 0.00 | 0.00 | 1.947 | 0.000 | 0.00 | 10.3 |
| 3.6 | 4.13 | 4.40 | 3.49 | 0.06 | -0.10 | -0.06 | 0.00 | 0.00 | 0.00 | 0.00 | 0.00 | 0.00 | 2.002 | 0.000 | 0.00 | 11.1 |
| 3.7 | 4.98 | 5.83 | 3.56 | 0.32 | -0.21 | -0.09 | 0.00 | 0.00 | 0.00 | 0.00 | 0.00 | 0.00 | 2.189 | 0.000 | 0.00 | 13.7 |
| 3.8 | 3.29 | 1.66 | 3.51 | -0.77 | 0.07 | 0.01 | 2.35 | 4.72 | 0.13 | 0.35 | -0.33 | -0.09 | 1.806 | 0.664 | 25.57 | 16.2 |
| 3.9 | 2.20 | 1.80 | 3.50 | -0.25 | 0.17 | -0.01 | 0.82 | 0.80 | 0.06 | 0.06 | -0.10 | -0.01 | 1.591 | 0.175 | 6.92 | 6.2 |
| 4.0 | 2.89 | 2.44 | 3.55 | -0.25 | 0.08 | -0.02 | 0.29 | 0.36 | 0.03 | 0.05 | -0.03 | -0.01 | 1.721 | 0.066 | 2.67 | 7.1 |
| 4.1 | 3.16 | 2.75 | 3.60 | -0.24 | 0.05 | -0.02 | 0.06 | 0.07 | 0.01 | 0.01 | 0.00 | 0.00 | 1.780 | 0.013 | 0.54 | 7.8 |
| 4.2 | 3.45 | 3.07 | 3.66 | -0.22 | 0.02 | -0.03 | 0.00 | 0.00 | 0.00 | 0.00 | 0.00 | 0.00 | 1.841 | 0.000 | 0.00 | 8.7 |
| 4.3 | 3.64 | 3.25 | 3.72 | -0.22 | 0.00 | -0.04 | 0.00 | 0.00 | 0.00 | 0.00 | 0.00 | 0.00 | 1.880 | 0.000 | 0.00 | 9.3 |
| 4.4 | 3.83 | 3.40 | 3.78 | -0.24 | -0.02 | -0.04 | 0.00 | 0.00 | 0.00 | 0.00 | 0.00 | 0.00 | 1.915 | 0.000 | 0.00 | 9.8 |
| 4.5 | 4.05 | 3.54 | 3.85 | -0.28 | -0.05 | -0.04 | 0.00 | 0.00 | 0.00 | 0.00 | 0.00 | 0.00 | 1.953 | 0.000 | 0.00 | 10.4 |
| 4.6 | 4.38 | 3.70 | 3.94 | -0.35 | -0.09 | -0.04 | 0.00 | 0.00 | 0.00 | 0.00 | 0.00 | 0.00 | 2.002 | 0.000 | 0.00 | 11.1 |
| 4.7 | 5.10 | 3.98 | 4.09 | -0.56 | -0.20 | -0.01 | 0.00 | 0.00 | 0.00 | 0.00 | 0.00 | 0.00 | 2.095 | 0.000 | 0.00 | 12.4 |
| 4.8 | 6.39 | 4.32 | 4.15 | -0.78 | -0.20 | -0.08 | 2.32 | 0.76 | 0.20 | -0.87 | -0.41 | 0.18 | 2.239 | 0.245 | 11.90 | 15.0 |
| 4.9 | 3.30 | 3.63 | 4.17 | 0.09 | 0.07 | -0.14 | 3.93 | 0.83 | 0.14 | -0.96 | -0.37 | 0.05 | 1.967 | 0.415 | 20.63 | 14.3 |
| 5.0 | 2.61 | 3.68 | 4.32 | 0.32 | 0.17 | -0.23 | 1.35 | 0.25 | 0.04 | -0.32 | -0.08 | -0.02 | 1.887 | 0.145 | 7.33 | 10.3 |
| 5.1 | 3.00 | 4.26 | 4.75 | 0.22 | 0.06 | -0.35 | 1.21 | 0.26 | 0.07 | -0.30 | -0.07 | -0.06 | 2.005 | 0.128 | 6.63 | 11.7 |
| 5.2 | 3.22 | 4.83 | 5.03 | 0.43 | -0.05 | -0.05 | 1.27 | 1.34 | 0.60 | -0.23 | -0.07 | -0.51 | 2.104 | 0.254 | 13.38 | 13.4 |
| 5.3 | 3.25 | 3.73 | 5.30 | 0.40 | -0.10 | 0.03 | 0.66 | 0.90 | 1.28 | 0.00 | -0.43 | 0.04 | 2.037 | 0.233 | 12.49 | 12.0 |
| 5.4 | 3.10 | 3.62 | 4.41 | 0.13 | 0.47 | -0.08 | 0.86 | 0.90 | 1.54 | 0.22 | -0.27 | 0.01 | 1.947 | 0.282 | 15.46 | 11.1 |
| 5.5 | 3.11 | 3.58 | 4.38 | -0.17 | 0.24 | -0.08 | 0.91 | 1.02 | 1.35 | 0.27 | 0.03 | -0.22 | 1.941 | 0.281 | 15.67 | 11.0 |
| 5.6 | 3.08 | 3.71 | 3.95 | -0.31 | 0.16 | 0.10 | 0.75 | 0.73 | 1.20 | 0.00 | 0.06 | -0.22 | 1.908 | 0.234 | 13.29 | 10.3 |
| 5.7 | 3.32 | 4.23 | 4.18 | -0.16 | 0.07 | 0.23 | 0.38 | 0.61 | 0.92 | -0.22 | 0.04 | -0.04 | 1.984 | 0.161 | 9.30 | 11.1 |
| 5.8 | 3.64 | 3.31 | 4.34 | -0.12 | 0.08 | 0.12 | 0.62 | 1.86 | 1.33 | -0.14 | -0.06 | 0.10 | 1.966 | 0.323 | 19.00 | 11.9 |
| 5.9 | 3.76 | 2.92 | 4.33 | -0.16 | 0.03 | 0.03 | 0.96 | 1.19 | 1.43 | -0.19 | 0.00 | 0.17 | 1.940 | 0.307 | 18.37 | 11.1 |
| 6.0 | 3.33 | 2.89 | 4.16 | -0.05 | 0.06 | -0.21 | 1.00 | 0.80 | 1.51 | -0.22 | -0.11 | 0.15 | 1.883 | 0.293 | 17.84 | 10.2 |
| 6.1 | 3.39 | 3.28 | 4.50 | -0.02 | -0.03 | -0.09 | 1.08 | 0.52 | 2.03 | -0.24 | -0.05 | -0.22 | 1.954 | 0.309 | 19.13 | 11.4 |
| 6.2 | 3.20 | 3.39 | 3.23 | 0.05 | 0.17 | -0.11 | 0.68 | 0.44 | 1.85 | -0.22 | -0.29 | -0.08 | 1.830 | 0.271 | 17.02 | 9.9 |
| 6.3 | 3.55 | 3.66 | 3.22 | 0.00 | 0.38 | -0.09 | 0.60 | 0.60 | 1.41 | -0.26 | -0.09 | -0.13 | 1.880 | 0.231 | 14.78 | 10.1 |
| 6.4 | 3.73 | 3.83 | 3.75 | 0.18 | 0.40 | -0.15 | 1.14 | 0.97 | 1.49 | -0.56 | -0.28 | 0.05 | 1.966 | 0.306 | 19.84 | 11.9 |
| 6.5 | 4.04 | 3.96 | 3.97 | 0.15 | 0.39 | -0.08 | 0.90 | 0.72 | 1.09 | -0.19 | 0.06 | -0.21 | 2.010 | 0.224 | 14.74 | 11.8 |
| 6.6 | 4.24 | 3.84 | 3.86 | 0.14 | 0.14 | 0.01 | 1.34 | 0.89 | 1.80 | -0.08 | 0.02 | -0.24 | 2.023 | 0.331 | 22.18 | 12.6 |
| 6.7 | 3.02 | 3.89 | 4.36 | 0.41 | 0.73 | 0.32 | 2.06 | 0.85 | 1.58 | -0.18 | -0.08 | -0.17 | 1.974 | 0.379 | 25.73 | 12.6 |
| 6.8 | 3.21 | 3.70 | 2.67 | 0.01 | 0.26 | -0.02 | 1.67 | 1.51 | 3.76 | 0.07 | 0.57 | 0.32 | 1.889 | 0.612 | 42.20 | 14.0 |
| 6.9 | 3.13 | 3.93 | 3.15 | 0.06 | 0.22 | -0.06 | 1.40 | 0.97 | 1.43 | 0.06 | 0.12 | -0.15 | 1.876 | 0.338 | 23.62 | 10.6 |
| 7.0 | 3.49 | 4.44 | 3.85 | 0.05 | 0.41 | -0.23 | 1.20 | 1.46 | 1.53 | -0.08 | 0.36 | -0.10 | 2.012 | 0.347 | 24.62 | 12.4 |
| 7.1 | 3.31 | 3.58 | 3.07 | 0.17 | 0.06 | 0.09 | 1.18 | 1.30 | 1.57 | 0.07 | 0.31 | -0.09 | 1.858 | 0.362 | 26.07 | 10.5 |
| 7.2 | 3.24 | 3.62 | 3.08 | -0.12 | -0.05 | 0.07 | 1.08 | 1.54 | 1.28 | -0.18 | 0.25 | -0.16 | 1.853 | 0.350 | 25.53 | 10.3 |
| 7.3 | 3.75 | 3.69 | 3.78 | 0.14 | 0.06 | -0.09 | 1.13 | 1.53 | 1.38 | -0.16 | 0.23 | -0.04 | 1.963 | 0.343 | 25.35 | 11.8 |
| 7.4 | 3.58 | 3.70 | 3.66 | 0.11 | -0.02 | 0.03 | 1.40 | 1.41 | 1.62 | -0.04 | 0.27 | -0.15 | 1.947 | 0.379 | 28.43 | 11.8 |
| 7.5 | 3.48 | 3.70 | 3.65 | 0.09 | -0.16 | 0.00 | 1.41 | 1.42 | 1.57 | 0.05 | 0.19 | -0.17 | 1.937 | 0.378 | 28.75 | 11.7 |
| 7.6 | 3.53 | 3.75 | 3.78 | 0.03 | -0.05 | 0.19 | 1.38 | 1.37 | 1.74 | 0.06 | 0.03 | 0.00 | 1.958 | 0.382 | 29.43 | 11.9 |
| 7.7 | 3.56 | 3.91 | 3.82 | 0.05 | 0.05 | 0.13 | 1.63 | 1.51 | 1.96 | -0.03 | 0.06 | -0.07 | 1.986 | 0.428 | 33.37 | 12.7 |
| 7.8 | 3.43 | 3.56 | 3.34 | -0.03 | 0.05 | 0.03 | 1.66 | 1.73 | 2.40 | 0.03 | 0.10 | 0.06 | 1.922 | 0.502 | 39.70 | 12.6 |
| 7.9 | 3.19 | 3.65 | 3.25 | 0.18 | 0.01 | -0.09 | 1.52 | 1.57 | 1.94 | -0.05 | 0.18 | -0.10 | 1.887 | 0.444 | 35.57 | 11.6 |
| 8.0 | 3.40 | 3.87 | 3.45 | 0.02 | -0.01 | -0.06 | 1.65 | 1.75 | 2.02 | -0.15 | 0.09 | -0.24 | 1.947 | 0.464 | 37.64 | 12.5 |
| 8.1 | 3.46 | 3.89 | 3.62 | 0.17 | 0.13 | 0.04 | 1.68 | 1.63 | 2.11 | -0.11 | 0.27 | -0.18 | 1.967 | 0.459 | 37.72 | 12.8 |
| 8.2 | 3.34 | 3.93 | 3.20 | 0.14 | -0.12 | 0.04 | 1.73 | 2.13 | 2.40 | 0.08 | 0.28 | -0.15 | 1.944 | 0.536 | 44.58 | 13.3 |
| 8.3 | 3.35 | 3.62 | 3.28 | 0.04 | -0.19 | 0.13 | 1.52 | 1.97 | 1.86 | 0.08 | 0.14 | -0.12 | 1.907 | 0.468 | 39.35 | 12.1 |
| 8.4 | 3.36 | 3.58 | 3.28 | 0.03 | -0.06 | 0.05 | 1.64 | 2.22 | 2.33 | -0.02 | -0.08 | 0.05 | 1.922 | 0.537 | 45.68 | 12.9 |
| 8.5 | 3.31 | 3.28 | 3.17 | 0.02 | -0.04 | 0.05 | 1.82 | 1.99 | 2.15 | 0.07 | 0.13 | -0.14 | 1.880 | 0.528 | 45.53 | 12.3 |
| 8.6 | 3.09 | 3.38 | 2.92 | 0.00 | -0.01 | 0.12 | 1.73 | 2.33 | 2.28 | 0.06 | 0.19 | -0.02 | 1.859 | 0.569 | 49.57 | 12.5 |
| 8.7 | 3.37 | 3.49 | 3.10 | 0.04 | -0.07 | 0.12 | 1.57 | 2.11 | 2.00 | -0.04 | 0.09 | 0.08 | 1.890 | 0.500 | 44.12 | 12.2 |
| 8.8 | 3.24 | 3.13 | 3.18 | 0.02 | -0.18 | 0.04 | 1.76 | 2.21 | 2.17 | -0.13 | 0.13 | -0.06 | 1.866 | 0.548 | 48.89 | 12.4 |
| 8.9 | 3.29 | 3.12 | 3.26 | 0.03 | -0.09 | 0.00 | 1.77 | 1.94 | 2.10 | -0.04 | 0.05 | 0.03 | 1.869 | 0.519 | 46.79 | 12.1 |
| 9.0 | 3.34 | 3.32 | 3.20 | 0.14 | -0.10 | 0.00 | 1.89 | 2.04 | 2.26 | -0.03 | 0.04 | -0.05 | 1.892 | 0.545 | 49.70 | 12.7 |
| 9.1 | 3.23 | 3.34 | 2.98 | 0.15 | -0.09 | 0.08 | 1.78 | 2.00 | 2.27 | 0.06 | 0.05 | -0.17 | 1.865 | 0.541 | 49.91 | 12.3 |
| 9.2 | 3.33 | 3.22 | 2.95 | -0.01 | -0.10 | 0.12 | 1.82 | 2.31 | 2.45 | 0.11 | -0.07 | -0.09 | 1.873 | 0.586 | 54.60 | 12.9 |
| 9.3 | 3.15 | 3.03 | 2.65 | 0.01 | 0.03 | 0.16 | 1.99 | 2.18 | 2.23 | -0.02 | 0.03 | -0.20 | 1.814 | 0.588 | 55.46 | 12.3 |
| 9.4 | 3.23 | 3.17 | 2.86 | 0.02 | -0.04 | 0.31 | 1.96 | 2.48 | 2.57 | 0.15 | -0.02 | 0.09 | 1.865 | 0.627 | 59.69 | 13.3 |
| 9.5 | 3.27 | 2.99 | 2.76 | -0.04 | 0.02 | 0.06 | 1.96 | 2.31 | 1.91 | 0.02 | 0.13 | 0.04 | 1.823 | 0.566 | 54.47 | 12.1 |
| 9.6 | 3.37 | 2.72 | 3.19 | -0.02 | -0.09 | 0.02 | 2.11 | 2.51 | 2.29 | -0.04 | 0.01 | 0.06 | 1.863 | 0.618 | 60.15 | 13.2 |
| 9.7 | 3.19 | 2.63 | 2.93 | 0.02 | -0.07 | 0.05 | 2.29 | 2.03 | 2.29 | -0.07 | 0.05 | -0.09 | 1.812 | 0.608 | 59.82 | 12.4 |
| 9.8 | 2.93 | 2.91 | 2.94 | 0.09 | -0.05 | 0.15 | 2.32 | 1.94 | 2.47 | -0.02 | -0.01 | -0.08 | 1.818 | 0.617 | 61.31 | 12.6 |
| 9.9 | 2.77 | 2.72 | 2.58 | 0.00 | -0.04 | 0.06 | 2.29 | 2.11 | 2.43 | 0.12 | -0.07 | 0.04 | 1.763 | 0.645 | 64.76 | 12.4 |
| 10.0 | 2.84 | 2.73 | 2.91 | -0.02 | 0.02 | 0.05 | 2.09 | 1.97 | 2.51 | 0.02 | 0.03 | -0.02 | 1.788 | 0.612 | 62.02 | 12.2 |
| 10.1 | 2.79 | 2.86 | 2.67 | -0.06 | -0.15 | 0.13 | 2.08 | 1.71 | 2.38 | 0.00 | -0.03 | -0.09 | 1.764 | 0.582 | 59.63 | 11.6 |
| 10.2 | 2.70 | 2.95 | 2.56 | -0.04 | 0.06 | 0.02 | 2.04 | 2.12 | 2.57 | -0.08 | 0.03 | -0.04 | 1.770 | 0.634 | 65.51 | 12.4 |
| 10.3 | 2.76 | 2.79 | 2.54 | -0.03 | -0.04 | 0.22 | 1.83 | 1.90 | 2.32 | -0.03 | -0.02 | 0.00 | 1.742 | 0.579 | 60.42 | 11.3 |
| 10.4 | 2.97 | 3.04 | 2.67 | 0.00 | 0.02 | 0.22 | 1.88 | 1.95 | 2.30 | -0.13 | 0.09 | -0.08 | 1.794 | 0.569 | 59.97 | 11.8 |
| 10.5 | 2.91 | 2.85 | 2.74 | 0.09 | -0.01 | 0.09 | 2.07 | 1.99 | 2.43 | -0.09 | 0.09 | 0.16 | 1.788 | 0.604 | 64.32 | 12.1 |
| 10.6 | 2.85 | 2.89 | 2.62 | 0.13 | -0.04 | 0.07 | 1.92 | 2.00 | 2.84 | -0.01 | -0.07 | 0.06 | 1.785 | 0.631 | 67.82 | 12.5 |
| 10.7 | 2.95 | 3.19 | 2.32 | 0.03 | -0.09 | 0.17 | 2.00 | 2.00 | 2.61 | -0.01 | 0.08 | -0.06 | 1.788 | 0.615 | 66.75 | 12.5 |
| 10.8 | 3.02 | 3.10 | 2.60 | 0.07 | -0.07 | 0.16 | 1.97 | 2.13 | 2.40 | 0.04 | -0.04 | 0.12 | 1.808 | 0.599 | 65.59 | 12.3 |
| 10.9 | 3.02 | 3.03 | 2.57 | 0.06 | -0.03 | 0.14 | 2.01 | 1.97 | 2.45 | 0.05 | -0.04 | -0.03 | 1.797 | 0.596 | 65.90 | 12.2 |
| 11.0 | 2.99 | 3.33 | 2.42 | 0.02 | 0.02 | 0.12 | 2.08 | 2.07 | 2.48 | 0.03 | 0.03 | 0.11 | 1.813 | 0.610 | 68.00 | 12.6 |
| 11.1 | 2.96 | 3.23 | 2.47 | -0.07 | 0.04 | 0.08 | 2.08 | 2.25 | 2.61 | 0.05 | -0.03 | 0.13 | 1.814 | 0.637 | 71.69 | 13.0 |
| 11.2 | 3.29 | 3.22 | 2.37 | 0.09 | -0.06 | 0.13 | 2.09 | 2.35 | 2.67 | 0.04 | 0.00 | 0.08 | 1.838 | 0.645 | 73.22 | 13.4 |
| 11.3 | 3.03 | 3.13 | 2.12 | 0.00 | 0.12 | 0.02 | 2.26 | 2.47 | 2.58 | 0.13 | -0.03 | 0.12 | 1.794 | 0.679 | 77.77 | 13.4 |
| 11.4 | 3.07 | 3.21 | 2.00 | -0.06 | 0.00 | 0.00 | 2.31 | 2.61 | 2.59 | 0.13 | 0.08 | 0.12 | 1.801 | 0.696 | 80.41 | 13.8 |
| 11.5 | 2.88 | 2.97 | 2.15 | -0.21 | -0.13 | 0.10 | 2.52 | 2.99 | 2.53 | -0.12 | 0.05 | 0.07 | 1.796 | 0.747 | 87.05 | 14.3 |
| 11.6 | 3.15 | 2.83 | 2.05 | 0.09 | -0.01 | -0.04 | 2.37 | 2.67 | 2.70 | -0.05 | -0.13 | 0.17 | 1.788 | 0.722 | 84.87 | 14.0 |
| 11.7 | 3.06 | 2.88 | 2.05 | -0.01 | -0.02 | 0.02 | 2.51 | 2.37 | 2.64 | -0.01 | -0.02 | 0.03 | 1.777 | 0.706 | 83.68 | 13.6 |
| 11.8 | 3.01 | 3.03 | 1.79 | -0.05 | 0.01 | 0.00 | 2.41 | 2.58 | 2.37 | 0.00 | 0.12 | 0.05 | 1.760 | 0.698 | 83.44 | 13.4 |
| 11.9 | 2.75 | 2.88 | 1.82 | 0.12 | -0.08 | 0.10 | 2.59 | 2.68 | 2.43 | 0.03 | -0.02 | 0.11 | 1.740 | 0.738 | 88.98 | 13.7 |
| 12.0 | 2.76 | 2.86 | 1.95 | -0.07 | -0.01 | -0.08 | 2.64 | 2.77 | 2.36 | 0.12 | 0.04 | 0.11 | 1.751 | 0.740 | 90.01 | 13.8 |
| 12.1 | 2.88 | 2.55 | 1.83 | -0.06 | -0.03 | 0.03 | 2.72 | 2.94 | 2.31 | -0.13 | 0.13 | 0.02 | 1.734 | 0.766 | 93.96 | 14.0 |
| 12.2 | 2.88 | 2.71 | 1.98 | 0.06 | -0.02 | 0.02 | 2.73 | 2.83 | 2.49 | -0.06 | -0.05 | 0.21 | 1.762 | 0.762 | 94.17 | 14.2 |
| 12.3 | 2.93 | 2.87 | 1.88 | 0.09 | 0.06 | -0.01 | 2.96 | 2.89 | 2.34 | 0.01 | -0.01 | 0.07 | 1.775 | 0.770 | 95.96 | 14.4 |
| 12.4 | 2.81 | 2.92 | 1.97 | 0.00 | -0.02 | -0.01 | 2.86 | 2.93 | 2.18 | 0.12 | 0.02 | -0.01 | 1.770 | 0.751 | 94.37 | 14.0 |
| 12.5 | 2.80 | 2.62 | 1.83 | -0.15 | -0.01 | 0.03 | 2.95 | 3.07 | 2.23 | 0.13 | 0.04 | 0.09 | 1.742 | 0.789 | 100.02 | 14.4 |
| 12.6 | 2.70 | 2.50 | 1.87 | -0.28 | 0.01 | -0.11 | 3.04 | 3.06 | 2.21 | -0.06 | -0.04 | 0.03 | 1.731 | 0.800 | 102.14 | 14.5 |
| 12.7 | 2.42 | 2.45 | 1.85 | -0.04 | 0.06 | 0.04 | 3.19 | 3.23 | 2.20 | -0.11 | 0.08 | -0.06 | 1.715 | 0.838 | 107.83 | 14.9 |
| 12.8 | 2.56 | 2.50 | 1.88 | 0.01 | 0.00 | 0.03 | 2.99 | 3.23 | 2.27 | -0.02 | 0.13 | 0.08 | 1.726 | 0.819 | 106.23 | 14.7 |
| 12.9 | 2.39 | 2.34 | 1.99 | 0.08 | -0.19 | 0.07 | 3.38 | 3.02 | 2.11 | -0.11 | 0.08 | -0.02 | 1.711 | 0.829 | 108.36 | 14.7 |
| 13.0 | 2.40 | 2.39 | 1.91 | -0.02 | -0.01 | -0.04 | 3.26 | 3.35 | 2.14 | -0.01 | -0.02 | 0.10 | 1.719 | 0.848 | 111.71 | 15.1 |
| 13.1 | 2.18 | 2.38 | 1.91 | -0.07 | -0.02 | 0.02 | 3.18 | 3.26 | 2.06 | 0.03 | 0.09 | -0.01 | 1.691 | 0.837 | 111.20 | 14.7 |
| 13.2 | 1.99 | 2.03 | 2.04 | -0.20 | -0.04 | 0.05 | 3.01 | 3.22 | 2.11 | -0.03 | 0.07 | 0.08 | 1.651 | 0.842 | 112.71 | 14.6 |
| 13.3 | 2.01 | 1.95 | 1.99 | -0.04 | -0.05 | 0.00 | 3.17 | 3.59 | 2.30 | -0.16 | 0.03 | 0.07 | 1.673 | 0.903 | 121.72 | 15.8 |
| 13.4 | 2.06 | 1.64 | 1.90 | 0.01 | -0.16 | -0.12 | 3.32 | 3.63 | 2.35 | -0.20 | 0.13 | 0.01 | 1.656 | 0.935 | 127.03 | 16.4 |
| 13.5 | 1.90 | 1.82 | 1.91 | 0.20 | -0.08 | -0.05 | 3.28 | 3.24 | 2.14 | -0.07 | -0.06 | 0.03 | 1.631 | 0.886 | 121.19 | 15.3 |
| 13.6 | 1.86 | 1.84 | 1.97 | 0.06 | 0.06 | 0.03 | 3.09 | 3.17 | 2.16 | 0.06 | -0.04 | -0.02 | 1.624 | 0.865 | 119.22 | 14.9 |
| 13.7 | 1.86 | 1.51 | 1.92 | 0.03 | -0.09 | 0.00 | 3.24 | 3.23 | 2.21 | 0.05 | 0.08 | 0.02 | 1.605 | 0.902 | 125.29 | 15.5 |
| 14.0 | 1.63 | 1.53 | 1.95 | 0.04 | 0.10 | -0.06 | 2.96 | 3.20 | 2.22 | -0.02 | 0.04 | 0.02 | 1.577 | 0.885 | 125.63 | 15.1 |
| 14.5 | 1.45 | 1.12 | 1.94 | -0.01 | 0.01 | -0.09 | 2.90 | 2.99 | 2.44 | 0.05 | -0.02 | 0.05 | 1.527 | 0.909 | 133.65 | 15.5 |
| 15.0 | 1.12 | 1.02 | 1.87 | 0.10 | -0.03 | 0.08 | 2.75 | 2.72 | 2.91 | -0.04 | -0.13 | 0.02 | 1.489 | 0.938 | 142.67 | 16.1 |
| 15.5 | 1.17 | 1.00 | 1.40 | -0.03 | -0.06 | 0.02 | 2.58 | 2.46 | 2.69 | -0.03 | 0.01 | 0.01 | 1.420 | 0.908 | 142.62 | 15.0 |
| 16.0 | 1.00 | 1.02 | 1.34 | -0.06 | -0.09 | -0.01 | 2.86 | 2.78 | 2.96 | -0.06 | 0.07 | 0.02 | 1.449 | 0.989 | 160.32 | 16.9 |
| 16.5 | 0.75 | 0.88 | 1.09 | 0.06 | -0.01 | 0.05 | 2.90 | 2.60 | 2.95 | -0.10 | -0.13 | -0.02 | 1.390 | 1.012 | 169.23 | 17.5 |
| 17.0 | 0.66 | 0.64 | 0.66 | -0.04 | -0.09 | -0.08 | 2.61 | 2.84 | 2.87 | 0.05 | 0.02 | -0.08 | 1.323 | 1.048 | 180.49 | 18.5 |
| 17.5 | 0.45 | 0.31 | 0.43 | 0.05 | 0.08 | -0.10 | 2.59 | 2.69 | 2.73 | -0.17 | -0.06 | -0.02 | 1.244 | 1.073 | 190.37 | 19.6 |
| 18.0 | 0.27 | 0.23 | 0.22 | 0.09 | 0.03 | -0.08 | 2.60 | 2.50 | 2.57 | -0.07 | 0.10 | -0.13 | 1.185 | 1.079 | 196.86 | 20.2 |
| 18.5 | 0.08 | -0.02 | -0.08 | 0.03 | -0.03 | 0.06 | 2.39 | 2.46 | 2.34 | -0.12 | -0.04 | -0.18 | 1.094 | 1.096 | 205.55 | 21.7 |
| 19.0 | -0.05 | -0.06 | -0.17 | 0.02 | -0.03 | 0.00 | 2.40 | 2.45 | 2.26 | 0.09 | 0.00 | 0.01 | 1.066 | 1.111 | 213.91 | 22.5 |
| 19.5 | -0.17 | -0.34 | -0.11 | 0.02 | -0.06 | 0.02 | 2.06 | 1.93 | 2.12 | 0.08 | 0.01 | 0.02 | 0.959 | 1.062 | 209.85 | 22.8 |
| 20.0 | -0.13 | -0.29 | -0.39 | -0.03 | 0.03 | -0.02 | 1.98 | 2.01 | 1.99 | 0.05 | -0.06 | -0.04 | 0.933 | 1.068 | 216.48 | 23.5 |
| 20.5 | -0.31 | -0.43 | -0.45 | 0.06 | -0.03 | -0.01 | 1.77 | 1.72 | 1.64 | 0.00 | -0.03 | 0.03 | 0.825 | 1.037 | 215.43 | 25.2 |
| 21.0 | -0.51 | -0.47 | -0.44 | 0.04 | 0.03 | -0.03 | 1.52 | 1.51 | 1.32 | 0.08 | -0.05 | 0.04 | 0.724 | 1.000 | 212.82 | 27.2 |
| 21.5 | -0.47 | -0.34 | -0.39 | 0.01 | 0.07 | -0.02 | 1.30 | 1.38 | 1.20 | 0.00 | -0.01 | -0.01 | 0.691 | 0.937 | 204.16 | 26.1 |
| 22.0 | -0.37 | -0.41 | -0.29 | -0.01 | 0.00 | -0.01 | 1.19 | 1.11 | 1.16 | 0.01 | -0.01 | -0.04 | 0.653 | 0.885 | 197.31 | 25.7 |
| 22.5 | -0.32 | -0.40 | -0.25 | 0.02 | -0.01 | -0.03 | 1.03 | 0.95 | 0.97 | 0.04 | -0.07 | -0.03 | 0.597 | 0.824 | 187.88 | 26.2 |
| 23.0 | -0.26 | -0.27 | -0.18 | -0.03 | 0.03 | 0.00 | 0.94 | 0.91 | 0.84 | 0.02 | 0.00 | -0.01 | 0.589 | 0.763 | 177.90 | 24.2 |
| 23.5 | -0.27 | -0.28 | -0.21 | -0.01 | -0.05 | 0.00 | 0.87 | 0.87 | 0.80 | 0.00 | -0.01 | 0.04 | 0.561 | 0.753 | 179.46 | 25.3 |
| 24.0 | -0.17 | -0.20 | -0.17 | -0.02 | 0.02 | -0.01 | 0.71 | 0.70 | 0.72 | -0.02 | -0.01 | 0.01 | 0.524 | 0.674 | 164.06 | 24.5 |

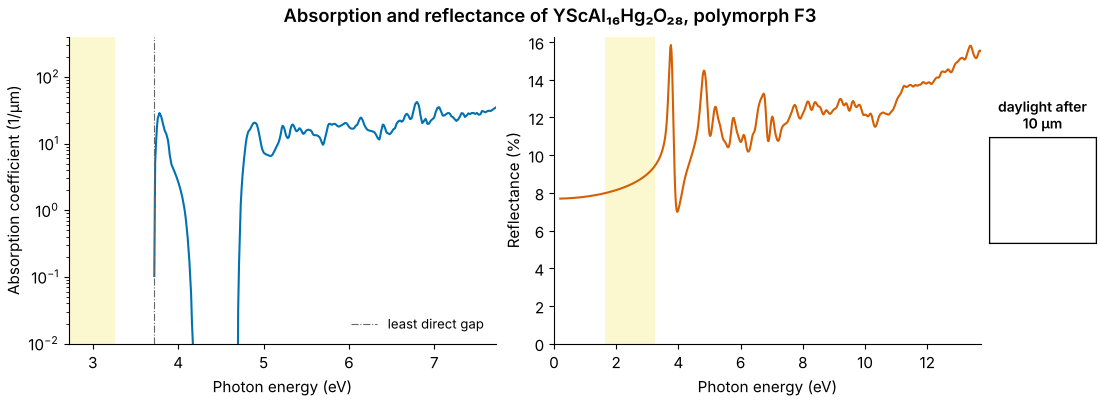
The absorption coefficient of the mean permittivity (left), and the reflectance face on as a mean over polarisations, smoothed by 0.05 eV (middle), moved up by 0.73 eV to HSE06's gap. Yellow marks the visible range. The square is the colour of daylight after 10 µm of the crystal, with no loss to reflection.

Daylight that has passed 10 µm of the crystal has the CIELAB coordinates L* 100, a* 0, b* 0, which is colourless. With no shift it has L* 100, a* -1, b* 1, which is colourless. Daylight and the eye are the CIE's standards, D65 and the observer of 1931. Excitons, which are left out, absorb below the gap, and so could colour it.

These are the most prominent peaks of the mean ε₂ between bands below 14 eV, after smoothing by 0.1 eV. The shares are those of the transitions within 0.25 eV of each, by the shells on which they start and end.

| Energy (eV) | ε₂ | Largest shares |
| --- | --- | --- |
| 4.90 | 1.03 | O p → O p 13%, O p → Y d 9% and O p → Hg p 9% |
| 5.92 | 1.20 | O p → O p 19%, O p → Hg s 14% and O p → Sc d 10% |
| 6.76 | 1.59 | O p → Sc d 20%, O p → O p 14% and O p → Y d 13% |

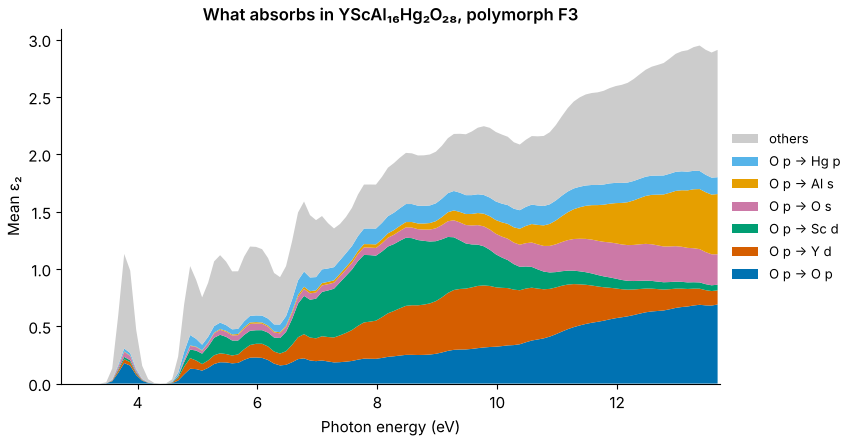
The mean ε₂, moved up by 0.73 eV to HSE06's gap, smoothed by 0.1 eV and split by the shells on which its transitions start and end. The shares are those at the coarser mesh's points, by the states' weights in the atoms' spheres.

#### Energy loss and films

A fast electron loses energy in proportion to −Im(1/ε), which peaks at a plasmon, where ε₁ passes through zero. A peak at which ε₁ stays far from zero comes from transitions between bands, and the main plasmon can lie above the range shown. Local fields, which are left out, move such peaks, and transitions above 30 eV count here only by their static part. The curve is highest near the end of its range, and isn't reliable there, since local fields can damp such a rise strongly and the calculated bands are running out.

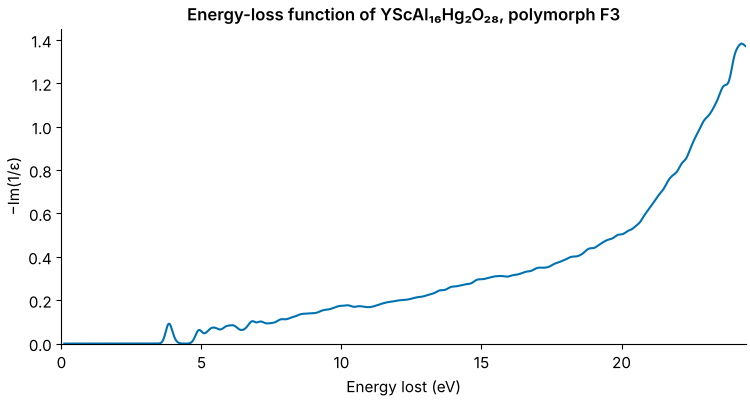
The loss function of the mean permittivity, as fast electrons would see it at small angles, moved up by 0.73 eV to HSE06's gap, smoothed by 0.1 eV.

A free-standing film of thickness d passes the share |(1 − r²) e^(iδ) / (1 − r² e^(2iδ))|² of the light, with r = (√ε − 1)/(√ε + 1) and δ = 2π √ε d/λ. The table gives it in %, for the mean permittivity.

| Wavelength (nm) | 50 nm | 200 nm | 1000 nm |
| --- | --- | --- | --- |
| 193 | 38.1 | 2.8 | 0.0 |
| 248 | 58.8 | 19.6 | 0.1 |
| 355 | 66.7 | 86.1 | 98.8 |
| 405 | 69.8 | 90.7 | 86.8 |
| 486 | 74.2 | 71.1 | 71.1 |
| 589 | 79.2 | 86.0 | 94.9 |
| 656 | 82.0 | 96.8 | 72.4 |
| 1064 | 91.5 | 78.4 | 77.9 |
| 1550 | 95.7 | 73.6 | 81.7 |
| 2500 | 98.3 | 82.1 | 74.8 |

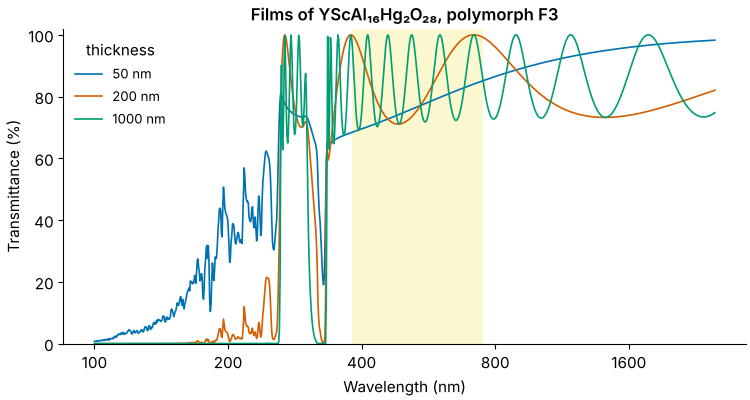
The transmittance of free-standing films of fine grains, with their interference fringes, moved up by 0.73 eV to HSE06's gap. Yellow marks the visible range.

#### Refractive index

Under the gap the principal indices are the roots of the tensor's eigenvalues, and the birefringence is the greatest less the least. The lattice's part, which lowers the index in the infrared, is left out.

| Wavelength (nm) | Least | Middle | Greatest | Mean | Birefringence |
| --- | --- | --- | --- | --- | --- |
| 355 | 1.855 | 1.970 | 2.004 | 1.943 | 0.150 |
| 405 | 1.825 | 1.873 | 1.890 | 1.863 | 0.065 |
| 486 | 1.801 | 1.826 | 1.845 | 1.824 | 0.044 |
| 589 | 1.785 | 1.802 | 1.821 | 1.803 | 0.036 |
| 656 | 1.779 | 1.794 | 1.812 | 1.795 | 0.034 |
| 1064 | 1.764 | 1.775 | 1.793 | 1.777 | 0.029 |
| 1550 | 1.759 | 1.770 | 1.787 | 1.772 | 0.028 |
| 2500 | 1.756 | 1.767 | 1.784 | 1.769 | 0.028 |
| 5000 | 1.755 | 1.765 | 1.783 | 1.768 | 0.027 |

The Abbe number is (n₅₈₉ − 1)/(n₄₈₆ − n₆₅₆) = 0.8026/0.02866 = 28. Infrared phonons and excitons, which are missing, would both lower it.

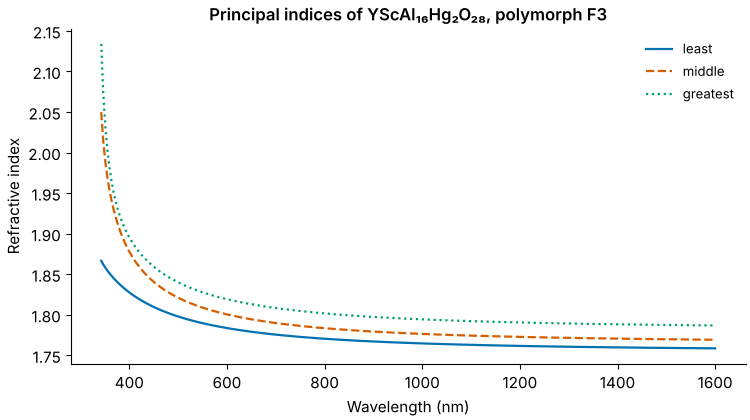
The three principal refractive indices where the crystal doesn't absorb by direct transitions, moved up by 0.73 eV to HSE06's gap. The lattice's part is left out.

Up to 2.79 eV the mean permittivity fits Sellmeier's form n² = 2.4434 + 0.6806 λ²/(λ² − 0.05417), with λ in µm, and misses by 3.8e-04 as a root mean square. From it come the group index, n − λ dn/dλ, and the dispersion of the group velocity, λ³/(2πc²) d²n/dλ². The lattice's part, which turns the dispersion negative in the infrared, is left out.

| Wavelength (nm) | Index | Group index | Dispersion (fs²/mm) |
| --- | --- | --- | --- |
| 486 | 1.824 | 1.968 | 510 |
| 589 | 1.803 | 1.886 | 319 |
| 656 | 1.795 | 1.857 | 257 |
| 1064 | 1.777 | 1.797 | 121 |
| 1550 | 1.772 | 1.781 | 77 |
| 2500 | 1.769 | 1.773 | 46 |

#### Excitons

The gap is indirect, so this is the exciton between the two band edges, and not the one that light makes directly. The band structure's run gave the edges' curvatures along x, y and z, as inverse masses in units of the free electron's: 0.262, 0.115, 0.131 for holes and 0.373, 0.572, 0.126 for electrons. Their means are 0.169 and 0.357, so the reduced mass is μ = 1/(0.169 + 0.357) = 1.900. With the electronic permittivity ε = 3.12, the hydrogen model binds an exciton by 13.606 eV × μ/ε² = 2650 meV, at a radius of 0.529 Å × ε/μ = 0.9 Å. That radius is under 8 Å, the least at which the model is trusted here, so the number only says that the exciton is tightly bound.

#### As a solar absorber

A film of thickness d with a mirror behind it absorbs the share 1 − exp(−2αd) of each energy in the standard spectrum AM1.5G (ASTM G173, 1000 W/m²), which gives its short-circuit current J. Its dark current is taken as the emission of a perfect absorber with its gap of 3.6567 eV, without spin–orbit coupling, at 300 K: J₀ = 2πq (kT)³ (x² + 2x + 2) exp(−x)/(h³c²) = 2.06e-55 mA/cm², with q the electron's charge and x the gap over kT. So a weak edge lowers the current, and isn't allowed to raise the open-circuit voltage, V = kT ln(J/J₀ + 1)/q. The efficiency is the greatest power on the diode's curve, J × V × the fill factor, over the sunlight's. All the sunlight above the gap would give 0.2 mA/cm² and 0.7%, which is Shockley and Queisser's limit. Defects, reflection and transport are left out.

| Thickness (nm) | J (mA/cm²) | Share of the light above the gap (%) | V (V) | Fill factor | Efficiency (%) |
| --- | --- | --- | --- | --- | --- |
| 50 | 0.11 | 48 | 3.198 | 0.953 | 0.3 |
| 100 | 0.13 | 59 | 3.203 | 0.953 | 0.4 |
| 200 | 0.15 | 65 | 3.206 | 0.953 | 0.5 |
| 500 | 0.16 | 69 | 3.207 | 0.953 | 0.5 |
| 1000 | 0.16 | 70 | 3.208 | 0.953 | 0.5 |
| 2000 | 0.16 | 70 | 3.208 | 0.953 | 0.5 |
| 5000 | 0.16 | 70 | 3.208 | 0.953 | 0.5 |

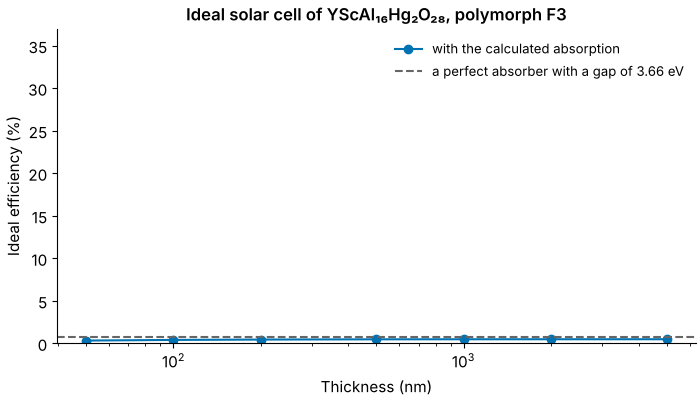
An ideal solar cell's efficiency against the film's thickness, with two passes of the light and a perfect absorber's dark current.

#### Error bars

Each value was found again from the coarser mesh's spectrum, and with the gap raised by its own error bar. Its error bar is the root of the sum of the two changes' squares. That covers the sampling of the Brillouin zone alone. The last column has each value with r²SCAN+rVV10's own gap, and so shows how much it hangs on the functional. Neither covers excitons, local fields or the lattice's motion.

|  | Finer mesh | Coarser mesh | Gap raised by its error bar | ± | With no shift |
| --- | --- | --- | --- | --- | --- |
| Mean electronic permittivity after the shift | 3.124 | 3.135 | 3.101 | 0.026 | 3.286 |
| Least principal permittivity | 3.079 | 3.082 | 3.058 | 0.022 | 3.232 |
| Greatest principal permittivity | 3.176 | 3.190 | 3.152 | 0.028 | 3.348 |
| Mean index at 589 nm | 1.8026 | 1.8071 | 1.7942 | 0.0096 | 1.8682 |
| Birefringence at 589 nm without local fields | 0.0361 | 0.0416 | 0.0346 | 0.0057 | 0.0536 |
| Abbe number | 28.0 | 26.9 | 29.9 | 2.2 | 14.5 |
| Energy at which absorption first reaches 1 per µm (eV) | 3.722 | 3.721 | 3.834 | 0.112 | 2.994 |
| Absorption 0.5 eV above the least direct gap (1/µm) | 0.00 | 0.00 | 0.00 | 0.00 | 0.00 |
| Absorption 1 eV above the least direct gap (1/µm) | 0.26 | 1.76 | 0.26 | 1.50 | 0.21 |
| Ideal solar efficiency of a 500 nm film (%) | 0.48 | 0.48 | 0.18 | 0.29 | 2.79 |
| Ideal solar efficiency of a 2 µm film (%) | 0.49 | 0.49 | 0.19 | 0.30 | 3.09 |
| Solar limit of a perfect absorber with the same gap (%) | 0.69 | 0.69 | 0.34 | 0.35 | 5.47 |
| Reflectance at 589 nm (%) | 8.20 | 8.27 | 8.08 | 0.14 | 9.16 |

The error bar of HSE06's gaps is the 0.1142 eV between its two meshes, and covers the mesh alone.

#### Limits

The least gap is 0.06 eV under the least direct one, and absorption between the two, which needs a phonon, is left out.

The shift rests on HSE06. Another hybrid can give another gap, which the error bars don't cover.

The exciton's radius is too small for the hydrogen model, so its binding is only a rough size.

Local fields differ between the axes, so they can change the birefringence by far more than its error bar here. A self-consistent response to a field includes them, and this spectrum doesn't.

The search for the band edges of F3-1 (P1) left out the spectrum's 2×2×2 mesh, which has a higher valence top and a lower conduction bottom. These are VASP's levels there in r²SCAN+rVV10.

```
 k-point     6 :       0.5000    0.0000    0.5000
  band No.  band energies     occupation
    138       4.6534      2.00000
    139       5.8305      2.00000
    140       8.9120      0.00000
    141       9.8652      0.00000
 k-point     3 :       0.0000    0.5000    0.0000
  band No.  band energies     occupation
    138       4.7158      2.00000
    139       5.6364      2.00000
    140       8.6454      0.00000
    141      10.2020      0.00000
```





Further known sources of error: the limited number of empty bands; the mesh of k-points or wave vectors.

## Carrier masses of YScAl16Hg2O28 (F3)

The bands are VASP's, in r²SCAN, with a Hubbard U where the polymorph has one.

The values are those of state F3-1, which stands for the polymorph.

### The bands

The cell, in Å, is the one relaxed in r²SCAN+rVV10, with 48 atoms. Tensors below are in its Cartesian frame, directions in square brackets are the nearest short multiples of its vectors, within 8°, and k-points are fractions of its reciprocal vectors.

```
    7.2891    -0.0030     0.0048
    1.0039     7.3032     0.0010
    0.4859     2.2138     9.6662
```

The density was found in r²SCAN without spin–orbit coupling, in VASP, with plane waves to 500 eV on a 4×4×3 mesh. rVV10, which serves the forces, is left out.

VASP printed these iterations, with the energy, its change and the residuals:

```
       N       E                     dE             d eps       ncg     rms          rms(c)
DAV:   1    -0.558338515240E+03   -0.55834E+03   -0.10711E+01 13800   0.156E+01    0.586E+00
DAV:   2    -0.558254650170E+03    0.83865E-01   -0.67102E-01 17272   0.507E+00    0.505E+00
DAV:   3    -0.558242228107E+03    0.12422E-01   -0.15538E-01 16648   0.179E+00    0.239E+00
DAV:   4    -0.558241766572E+03    0.46154E-03   -0.41762E-02 17416   0.115E+00    0.816E-01
DAV:   5    -0.558240061755E+03    0.17048E-02   -0.87159E-03 16328   0.482E-01    0.255E-01
DAV:   6    -0.558240147531E+03   -0.85776E-04   -0.14215E-03 13792   0.211E-01    0.194E-01
DAV:   7    -0.558240139786E+03    0.77446E-05   -0.16196E-04  8528   0.844E-02    0.360E-02
DAV:   8    -0.558240120410E+03    0.19376E-04   -0.45551E-05  6976   0.646E-02    0.242E-02
DAV:   9    -0.558240122299E+03   -0.18884E-05   -0.27283E-05  6632   0.441E-02
   1 F= -.55824012E+03 E0= -.55824012E+03  d E =-.630146E-19
```

Transport needs the bands' slopes within a few kT of each edge, which a uniform mesh smooths over where a valley is narrow. So the levels were found on a 6×6×4 mesh, and its spacing was then halved, up to three times, wherever a band bends sharply near an edge. That gave 201 distinct k-points, 76 of them on the uniform mesh. 2 valence and 2 conduction bands come within 1.2 eV of the edges, and BoltzTraP2 fitted each by a Fourier series that reaches 80 Å in real space. The density, the levels and the fit took 6357 s on 16 CPUs (Intel Xeon @ 2.80GHz).

These are the levels in eV that VASP returned at the 160 k-points that come nearest to either edge, with the nearest first. V1 is the highest valence level and C1 the lowest conduction level.

| k | V2 | V1 | C1 | C2 |
| --- | --- | --- | --- | --- |
| (0.5, 0, 0.5) | 4.6663 | 5.8507 | 8.9526 | 9.9326 |
| (0, 0.5, 0) | 4.7286 | 5.6583 | 8.6944 | 10.2665 |
| (0, 0.5, 0.125) | 4.7278 | 5.6650 | 8.6949 | 10.2696 |
| (0, 0.5, 0.25) | 4.7232 | 5.6813 | 8.6964 | 10.2768 |
| (0, 0.5, 0.375) | 4.7146 | 5.6979 | 8.6979 | 10.2829 |
| (0.5, 0.167, 0.5) | 4.6757 | 5.8469 | 8.9196 | 9.8869 |
| (0, 0.5, 0.5) | 4.7097 | 5.7049 | 8.6985 | 10.2850 |
| (0.5, 0.083, −0.375) | 4.6706 | 5.8461 | 8.9413 | 9.9146 |
| (0.5, 0.167, −0.375) | 4.6778 | 5.8453 | 8.9213 | 9.8854 |
| (0.5, 0, 0.375) | 4.6681 | 5.8450 | 8.9442 | 9.9319 |
| (0.083, 0.5, 0.125) | 4.7243 | 5.6719 | 8.7024 | 10.2365 |
| (0.5, 0.083, 0.375) | 4.6712 | 5.8423 | 8.9318 | 9.9156 |
| (0.083, 0.5, 0.25) | 4.7180 | 5.6867 | 8.7032 | 10.2434 |
| (0.083, 0.5, 0) | 4.7293 | 5.6676 | 8.7033 | 10.2346 |
| (0.083, 0.5, 0.375) | 4.7110 | 5.7037 | 8.7053 | 10.2508 |
| (0.083, 0.5, −0.125) | 4.7324 | 5.6762 | 8.7054 | 10.2386 |
| (0.5, 0.167, 0.375) | 4.6793 | 5.8385 | 8.9052 | 9.8856 |
| (0.5, 0.333, 0.5) | 4.6948 | 5.8382 | 8.8362 | 9.8992 |
| (0, 0.417, 0.125) | 4.7263 | 5.6500 | 8.7069 | 10.2412 |
| (0, 0.417, 0.25) | 4.7209 | 5.6660 | 8.7073 | 10.2449 |
| (0.083, 0.5, 0.5) | 4.7099 | 5.7126 | 8.7074 | 10.2541 |
| (0.083, 0.5, −0.25) | 4.7290 | 5.6929 | 8.7075 | 10.2459 |
| (0.083, 0.5, −0.375) | 4.7185 | 5.7080 | 8.7083 | 10.2521 |
| (0.5, 0.167, −0.25) | 4.6839 | 5.8347 | 8.9095 | 9.8819 |
| (0.083, −0.417, −0.125) | 4.7285 | 5.6661 | 8.7104 | 10.1955 |
| (0.5, 0.25, 0.375) | 4.6900 | 5.8344 | 8.8669 | 9.8745 |
| (0.5, 0.25, −0.25) | 4.6956 | 5.8342 | 8.8786 | 9.8732 |
| (0.083, −0.417, −0.25) | 4.7234 | 5.6818 | 8.7110 | 10.2007 |
| (0, 0.417, 0) | 4.7282 | 5.6495 | 8.7114 | 10.2414 |
| (0.5, 0.5, 0.5) | 4.7048 | 5.8334 | 8.7882 | 9.9705 |
| (0.5, 0.083, −0.25) | 4.6757 | 5.8334 | 8.9244 | 9.9119 |
| (0, 0.417, 0.375) | 4.7129 | 5.6877 | 8.7127 | 10.2496 |
| (0.5, 0.333, −0.25) | 4.7080 | 5.8319 | 8.8388 | 9.8982 |
| (0.083, −0.417, 0) | 4.7269 | 5.6636 | 8.7137 | 10.1934 |
| (0.5, 0, 0.25) | 4.6732 | 5.8309 | 8.9241 | 9.9301 |
| (0.417, 0, −0.375) | 4.6731 | 5.8309 | 8.9502 | 9.9497 |
| (0.417, −0.083, −0.375) | 4.6727 | 5.8308 | 8.9328 | 9.9126 |
| (0.417, 0.083, −0.375) | 4.6789 | 5.8303 | 8.9509 | 9.9552 |
| (0.417, −0.167, −0.375) | 4.6781 | 5.8299 | 8.9018 | 9.8681 |
| (0.083, −0.417, −0.375) | 4.7131 | 5.7011 | 8.7153 | 10.2059 |
| (0.417, 0.167, −0.375) | 4.6885 | 5.8289 | 8.9323 | 9.9434 |
| (0.417, −0.25, −0.375) | 4.6880 | 5.8282 | 8.8614 | 9.8470 |
| (0.5, 0.083, 0.25) | 4.6774 | 5.8277 | 8.9112 | 9.9133 |
| (0, 0.417, −0.125) | 4.7289 | 5.6640 | 8.7183 | 10.2462 |
| (0.083, −0.417, 0.125) | 4.7232 | 5.6750 | 8.7189 | 10.1961 |
| (0.417, −0.25, 0.25) | 4.6895 | 5.8258 | 8.8744 | 9.8429 |
| (0, 0.417, 0.5) | 4.7113 | 5.7015 | 8.7197 | 10.2534 |
| (0.5, 0.5, 0.25) | 4.7228 | 5.8248 | 8.7858 | 9.9705 |
| (0.083, 0.417, 0.125) | 4.7252 | 5.6540 | 8.7202 | 10.2402 |
| (0.5, 0.167, 0.25) | 4.6872 | 5.8246 | 8.8868 | 9.8821 |
| (0.417, −0.167, 0.25) | 4.6805 | 5.8246 | 8.9093 | 9.8601 |
| (0.083, 0.417, 0.25) | 4.7188 | 5.6691 | 8.7206 | 10.2435 |
| (0.083, −0.417, 0.5) | 4.7073 | 5.7120 | 8.7206 | 10.2085 |
| (0.5, 0.25, 0.25) | 4.7001 | 5.8223 | 8.8528 | 9.8704 |
| (0.5, 0.25, −0.125) | 4.7042 | 5.8222 | 8.8646 | 9.8691 |
| (0.083, −0.417, 0.25) | 4.7182 | 5.6934 | 8.7232 | 10.2019 |
| (0.5, 0.333, 0.25) | 4.7125 | 5.8214 | 8.8169 | 9.8927 |
| (0, 0.417, −0.25) | 4.7264 | 5.6846 | 8.7237 | 10.2523 |
| (0.083, −0.417, 0.375) | 4.7112 | 5.7086 | 8.7240 | 10.2071 |
| (0.167, 0.5, 0.125) | 4.7226 | 5.6961 | 8.7242 | 10.1553 |
| (0.5, 0.167, −0.125) | 4.6912 | 5.8207 | 8.8913 | 9.8784 |
| (0, 0.417, −0.375) | 4.7185 | 5.7000 | 8.7243 | 10.2550 |
| (0.167, 0.5, 0.25) | 4.7143 | 5.7086 | 8.7245 | 10.1603 |
| (0.417, −0.083, 0.25) | 4.6755 | 5.8203 | 8.9293 | 9.9038 |
| (0.083, 0.417, 0) | 4.7307 | 5.6553 | 8.7258 | 10.2418 |
| (0.167, 0.5, 0) | 4.7312 | 5.6940 | 8.7264 | 10.1535 |
| (0.5, 0.083, −0.125) | 4.6821 | 5.8184 | 8.9041 | 9.9095 |
| (0.083, 0.417, 0.375) | 4.7131 | 5.6913 | 8.7269 | 10.2491 |
| (0.167, 0.5, 0.375) | 4.7082 | 5.7244 | 8.7271 | 10.1654 |
| (0.5, 0.5, 0) | 4.7373 | 5.8161 | 8.7836 | 9.9704 |
| (0.5, 0, 0.125) | 4.6793 | 5.8161 | 8.9044 | 9.9281 |
| (0.417, 0.167, −0.25) | 4.6942 | 5.8160 | 8.9181 | 9.9432 |
| (0.417, −0.25, −0.25) | 4.6998 | 5.8160 | 8.8491 | 9.8408 |
| (0.417, −0.167, −0.25) | 4.6873 | 5.8154 | 8.8846 | 9.8628 |
| (0.417, 0.083, −0.25) | 4.6837 | 5.8152 | 8.9322 | 9.9550 |
| (0.167, 0.5, −0.125) | 4.7369 | 5.7035 | 8.7298 | 10.1558 |
| (0.167, −0.417, −0.125) | 4.7310 | 5.6985 | 8.7298 | 10.1041 |
| (0.5, 0.333, 0) | 4.7233 | 5.8149 | 8.8197 | 9.8914 |
| (0.417, −0.083, −0.25) | 4.6793 | 5.8148 | 8.9122 | 9.9094 |
| (0.417, 0, −0.25) | 4.6781 | 5.8146 | 8.9290 | 9.9486 |
| (0.167, 0.5, 0.5) | 4.7101 | 5.7341 | 8.7306 | 10.1673 |
| (0.167, −0.417, −0.25) | 4.7260 | 5.7127 | 8.7306 | 10.1087 |
| (0.5, 0.083, 0.125) | 4.6838 | 5.8143 | 8.8948 | 9.9105 |
| (0.417, 0, 0.25) | 4.6759 | 5.8141 | 8.9334 | 9.9434 |
| (0.417, −0.25, 0.125) | 4.6992 | 5.8138 | 8.8621 | 9.8366 |
| (0.5, 0.25, 0.125) | 4.7083 | 5.8135 | 8.8464 | 9.8671 |
| (0.5, 0.167, 0.125) | 4.6944 | 5.8134 | 8.8753 | 9.8785 |
| (0.5, 0.25, 0) | 4.7095 | 5.8134 | 8.8513 | 9.8666 |
| (0.167, −0.417, 0) | 4.7268 | 5.6945 | 8.7319 | 10.1021 |
| (0.167, 0.5, −0.25) | 4.7337 | 5.7190 | 8.7325 | 10.1606 |
| (0.167, 0.5, −0.375) | 4.7217 | 5.7318 | 8.7328 | 10.1652 |
| (0.5, 0.167, 0) | 4.6958 | 5.8117 | 8.8772 | 9.8770 |
| (0.167, −0.417, −0.375) | 4.7134 | 5.7286 | 8.7338 | 10.1134 |
| (0.083, 0.417, −0.125) | 4.7351 | 5.6716 | 8.7342 | 10.2486 |
| (0.5, 0.083, 0) | 4.6858 | 5.8103 | 8.8919 | 9.9088 |
| (0.417, −0.167, 0.125) | 4.6883 | 5.8100 | 8.8920 | 9.8548 |
| (0.5, 0, 0) | 4.6820 | 5.8098 | 8.8963 | 9.9272 |
| (0.083, 0.417, 0.5) | 4.7151 | 5.7070 | 8.7355 | 10.2549 |
| (0.167, −0.417, 0.125) | 4.7189 | 5.7027 | 8.7356 | 10.1041 |
| (0.167, −0.417, 0.5) | 4.7040 | 5.7363 | 8.7375 | 10.1157 |
| (0.417, 0.083, 0.25) | 4.6818 | 5.8074 | 8.9225 | 9.9512 |
| (0.333, −0.167, 0.5) | 4.6793 | 5.8070 | 8.9178 | 9.9014 |
| (0.417, −0.25, −0.125) | 4.7079 | 5.8065 | 8.8443 | 9.8351 |
| (0.333, −0.333, 0.5) | 4.6907 | 5.8064 | 8.8174 | 9.8920 |
| (0.167, −0.417, 0.25) | 4.7113 | 5.7178 | 8.7388 | 10.1092 |
| (0.417, −0.25, 0) | 4.7070 | 5.8056 | 8.8497 | 9.8334 |
| (0.167, −0.417, 0.375) | 4.7047 | 5.7316 | 8.7396 | 10.1141 |
| (0.083, 0.417, −0.25) | 4.7339 | 5.6928 | 8.7406 | 10.2562 |
| (0.417, −0.083, 0.125) | 4.6817 | 5.8040 | 8.9089 | 9.9007 |
| (0.083, 0.417, −0.375) | 4.7251 | 5.7073 | 8.7411 | 10.2586 |
| (0.417, −0.167, −0.125) | 4.6946 | 5.8031 | 8.8747 | 9.8567 |
| (0.417, 0.167, 0.25) | 4.6918 | 5.8020 | 8.8970 | 9.9395 |
| (0.333, 0, 0.5) | 4.6841 | 5.8009 | 8.9803 | 9.9940 |
| (0.417, −0.167, 0) | 4.6946 | 5.8009 | 8.8778 | 9.8534 |
| (0.167, 0.417, 0.125) | 4.7250 | 5.6780 | 8.7443 | 10.1932 |
| (0.167, 0.417, 0.25) | 4.7173 | 5.6911 | 8.7448 | 10.1961 |
| (0.417, −0.083, −0.125) | 4.6856 | 5.7997 | 8.8970 | 9.9045 |
| (0.417, 0.167, −0.125) | 4.6993 | 5.7985 | 8.8981 | 9.9420 |
| (0.333, 0.5, 0.5) | 4.7076 | 5.7982 | 8.7783 | 10.0019 |
| (0.417, 0, −0.125) | 4.6834 | 5.7974 | 8.9095 | 9.9460 |
| (0.417, 0, 0.125) | 4.6811 | 5.7971 | 8.9125 | 9.9423 |
| (0.417, 0.083, −0.125) | 4.6885 | 5.7970 | 8.9110 | 9.9536 |
| (0.417, −0.083, 0) | 4.6864 | 5.7952 | 8.8956 | 9.9009 |
| (0.333, −0.333, 0.25) | 4.6981 | 5.7950 | 8.8208 | 9.8870 |
| (0.167, 0.417, 0) | 4.7334 | 5.6804 | 8.7506 | 10.1939 |
| (0.25, 0.5, 0.125) | 4.7229 | 5.7329 | 8.7508 | 10.0651 |
| (0.25, 0.5, 0.25) | 4.7125 | 5.7428 | 8.7508 | 10.0687 |
| (0.333, 0.167, 0.5) | 4.6999 | 5.7933 | 8.9513 | 10.0167 |
| (0.167, 0.417, 0.375) | 4.7128 | 5.7118 | 8.7519 | 10.2008 |
| (0.417, 0.083, 0.125) | 4.6869 | 5.7914 | 8.9041 | 9.9510 |
| (0.333, 0.333, 0.5) | 4.7118 | 5.7912 | 8.8478 | 10.0443 |
| (0.25, 0.5, 0) | 4.7336 | 5.7322 | 8.7538 | 10.0624 |
| (0.25, 0.5, 0.375) | 4.7063 | 5.7562 | 8.7538 | 10.0710 |
| (0, 0.333, 0.25) | 4.7197 | 5.6421 | 8.7545 | 10.2093 |
| (0.333, 0.5, −0.25) | 4.7341 | 5.7902 | 8.7810 | 9.9957 |
| (0.417, 0, 0) | 4.6846 | 5.7900 | 8.9028 | 9.9433 |
| (0.333, −0.167, 0.25) | 4.6848 | 5.7892 | 8.9116 | 9.8899 |
| (0.417, 0.167, 0.125) | 4.6978 | 5.7883 | 8.8832 | 9.9394 |
| (0.25, −0.417, −0.125) | 4.7330 | 5.7402 | 8.7570 | 10.0004 |
| (0.333, −0.333, −0.25) | 4.7150 | 5.7877 | 8.8032 | 9.8814 |
| (0.25, −0.417, −0.25) | 4.7274 | 5.7521 | 8.7577 | 10.0037 |
| (0.25, 0.5, 0.5) | 4.7093 | 5.7651 | 8.7580 | 10.0706 |
| (0.25, 0.5, −0.125) | 4.7397 | 5.7410 | 8.7580 | 10.0621 |
| (0.417, 0.083, 0) | 4.6899 | 5.7869 | 8.8995 | 9.9520 |
| (0.417, 0.167, 0) | 4.7009 | 5.7868 | 8.8838 | 9.9404 |
| (0.25, −0.417, 0) | 4.7278 | 5.7359 | 8.7582 | 10.0001 |
| (0, 0.333, 0) | 4.7271 | 5.6250 | 8.7588 | 10.2073 |
| (0.167, 0.417, −0.125) | 4.7399 | 5.6965 | 8.7601 | 10.1984 |
| (0.25, −0.417, −0.375) | 4.7131 | 5.7642 | 8.7601 | 10.0083 |
| (0.25, −0.417, 0.125) | 4.7172 | 5.7412 | 8.7607 | 10.0032 |
| (0.25, 0.5, −0.375) | 4.7224 | 5.7643 | 8.7610 | 10.0677 |
| (0.25, 0.5, −0.25) | 4.7358 | 5.7542 | 8.7610 | 10.0643 |
| (0.333, 0.333, −0.25) | 4.7303 | 5.7837 | 8.8500 | 10.0505 |
| (0.167, 0.417, 0.5) | 4.7171 | 5.7275 | 8.7615 | 10.2053 |
| (0.167, −0.333, −0.25) | 4.7177 | 5.6986 | 8.7620 | 10.0703 |
| (0.25, −0.417, 0.5) | 4.7014 | 5.7692 | 8.7626 | 10.0116 |
| (0.25, −0.417, 0.25) | 4.7070 | 5.7529 | 8.7630 | 10.0080 |
| (0.25, −0.417, 0.375) | 4.7002 | 5.7644 | 8.7638 | 10.0116 |
| (0.333, 0.5, 0.25) | 4.7135 | 5.7807 | 8.7712 | 10.0039 |
| (0.167, −0.333, 0) | 4.7211 | 5.6817 | 8.7656 | 10.0629 |

BoltzTraP2 returned 5.8506 eV for the valence band's top and 8.6944 eV for the conduction band's bottom. Their difference is a gap of 2.844 eV, against 2.930 eV in the run that relaxed the cell, which had rVV10 and other settings. A semilocal gap is too narrow, and a hybrid functional widens it by mixing in exact exchange. In separate runs in our DFT code, the dielectric-dependent hybrid of r²SCAN made this state's gap 1.928 eV wider than r²SCAN did, so for transport the two sides were moved that much further apart. That matters only for carriers that heat excites across it, and leaves the masses as they are.

A series can swing between its points, so 40 further k-points beside the edges were calculated and kept out of the fit:

| k | V1 calculated | V1 fitted | C1 calculated | C1 fitted |
| --- | --- | --- | --- | --- |
| (0.007, −0.488, −0.007) | 5.6582 | 5.6582 | 8.6947 | 8.6947 |
| (−0.019, −0.491, 0.039) | 5.6597 | 5.6597 | 8.6956 | 8.6956 |
| (0.047, 0.468, 0.024) | 5.6585 | 5.6585 | 8.7006 | 8.7006 |
| (−0.038, 0.441, 0.102) | 5.6587 | 5.6586 | 8.7003 | 8.7003 |
| (0.007, −0.488, 0.243) | 5.6813 | 5.6813 | 8.6977 | 8.6977 |
| (−0.019, −0.491, 0.289) | 5.6889 | 5.6889 | 8.6991 | 8.6991 |
| (0.047, 0.468, 0.274) | 5.6808 | 5.6807 | 8.6997 | 8.6997 |
| (−0.038, 0.441, 0.352) | 5.6920 | 5.6920 | 8.7033 | 8.7033 |
| (0.007, −0.488, 0.493) | 5.7050 | 5.7049 | 8.6989 | 8.6989 |
| (−0.019, −0.491, −0.461) | 5.7041 | 5.7041 | 8.6990 | 8.6990 |
| (0.047, 0.468, −0.476) | 5.7068 | 5.7068 | 8.7069 | 8.7069 |
| (−0.038, 0.441, −0.398) | 5.7036 | 5.7036 | 8.7108 | 8.7109 |
| (0.174, −0.488, −0.007) | 5.6981 | 5.6981 | 8.7278 | 8.7278 |
| (0.148, −0.491, 0.039) | 5.6871 | 5.6870 | 8.7189 | 8.7190 |
| (0.214, 0.468, 0.024) | 5.7097 | 5.7097 | 8.7468 | 8.7467 |
| (0.129, 0.441, 0.102) | 5.6704 | 5.6703 | 8.7241 | 8.7241 |
| (0.174, −0.488, 0.243) | 5.7122 | 5.7122 | 8.7265 | 8.7265 |
| (0.148, −0.491, 0.289) | 5.7089 | 5.7089 | 8.7193 | 8.7193 |
| (0.214, 0.468, 0.274) | 5.7242 | 5.7242 | 8.7438 | 8.7439 |
| (0.129, 0.441, 0.352) | 5.7013 | 5.7013 | 8.7277 | 8.7277 |
| (−0.493, 0.012, 0.493) | 5.8506 | 5.8506 | 8.9524 | 8.9524 |
| (0.481, 0.009, −0.461) | 5.8495 | 5.8494 | 8.9522 | 8.9522 |
| (−0.453, −0.032, −0.476) | 5.8452 | 5.8452 | 8.9544 | 8.9545 |
| (0.462, −0.059, −0.398) | 5.8433 | 5.8432 | 8.9396 | 8.9396 |
| (−0.493, 0.178, 0.493) | 5.8464 | 5.8464 | 8.9136 | 8.9135 |
| (0.481, 0.175, −0.461) | 5.8456 | 5.8456 | 8.9202 | 8.9203 |
| (−0.453, 0.135, −0.476) | 5.8463 | 5.8463 | 8.9305 | 8.9304 |
| (0.462, 0.108, −0.398) | 5.8435 | 5.8434 | 8.9420 | 8.9420 |
| (−0.493, 0.178, −0.257) | 5.8358 | 5.8358 | 8.9066 | 8.9066 |
| (0.481, 0.175, −0.211) | 5.8285 | 5.8285 | 8.9026 | 8.9026 |
| (−0.453, 0.135, −0.226) | 5.8288 | 5.8289 | 8.9136 | 8.9136 |
| (0.462, 0.108, −0.148) | 5.8161 | 5.8161 | 8.9069 | 8.9070 |
| (−0.493, 0.345, 0.493) | 5.8377 | 5.8377 | 8.8293 | 8.8293 |
| (0.481, 0.342, −0.461) | 5.8372 | 5.8372 | 8.8357 | 8.8359 |
| (−0.453, 0.301, −0.476) | 5.8396 | 5.8396 | 8.8506 | 8.8502 |
| (0.462, 0.274, −0.398) | 5.8379 | 5.8378 | 8.8763 | 8.8764 |
| (−0.493, −0.488, 0.493) | 5.8333 | 5.8333 | 8.7886 | 8.7886 |
| (0.481, −0.491, −0.461) | 5.8328 | 5.8328 | 8.7881 | 8.7882 |
| (−0.453, 0.468, −0.476) | 5.8309 | 5.8309 | 8.7891 | 8.7891 |
| (0.462, 0.441, −0.398) | 5.8313 | 5.8313 | 8.7987 | 8.7990 |

Over all the bands, weighted by how near each level is to its edge, the root mean square miss is 0.1 meV. The series doesn't overshoot the calculated edges.

### Valleys and band edges

A valley is a minimum of a band's distance from the gap. Minima with a barrier of under 15 meV between them count as one valley, which is placed at a point of symmetry if it holds one, and its depth is that of its lowest point. These lie within 0.3 eV of their edge. Copies are those that symmetry makes, less any that are joined in that way, and more copies or bands hold more carriers at the same energy.

| Carriers | k | Depth (eV) | Copies | Bands |
| --- | --- | --- | --- | --- |
| holes | (0.5, 0, 0.5) | 0.000 | 1 | 1 |
| electrons | (0, 0.5, 0) | 0.000 | 1 | 1 |

The highest valence band is 0.34 eV wide among the calculated points, and the lowest conduction band 0.35 eV.

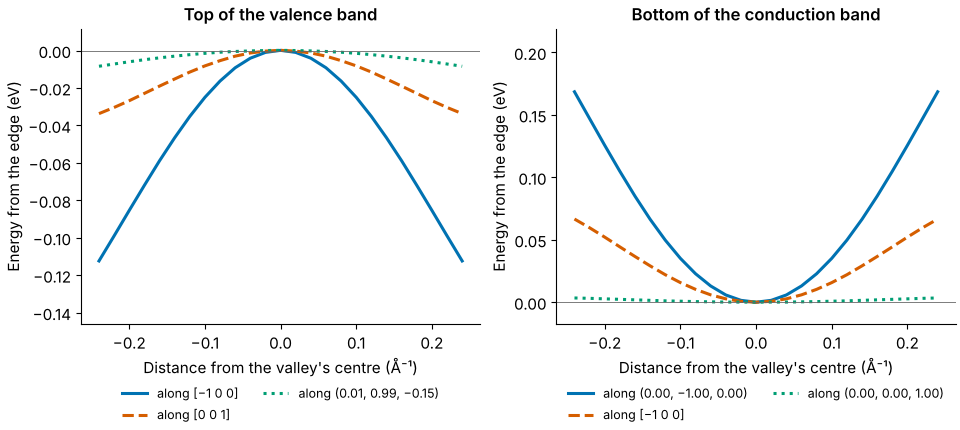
The interpolated bands of YScAl16Hg2O28 (F3) near each edge, in r²SCAN, along the three principal axes of that side's conductivity. Thick lines are the band at the edge, and thin ones any of the next three that come into view. The two panels have their own scales.

The band at the holes' edge, in eV from that edge, through k = (0.5, 0, 0.5):

| Distance (Å⁻¹) | Along [−1 0 0] | Along [0 0 1] | Along (0.01, 0.99, −0.15) |
| --- | --- | --- | --- |
| −0.24 | −0.1124 | −0.0337 | −0.0084 |
| −0.22 | −0.0990 | −0.0304 | −0.0072 |
| −0.20 | −0.0854 | −0.0268 | −0.0060 |
| −0.18 | −0.0720 | −0.0229 | −0.0049 |
| −0.16 | −0.0589 | −0.0190 | −0.0039 |
| −0.14 | −0.0466 | −0.0152 | −0.0030 |
| −0.12 | −0.0352 | −0.0115 | −0.0022 |
| −0.10 | −0.0250 | −0.0082 | −0.0015 |
| −0.08 | −0.0163 | −0.0054 | −0.0009 |
| −0.06 | −0.0092 | −0.0030 | −0.0005 |
| −0.04 | −0.0041 | −0.0013 | −0.0002 |
| −0.02 | −0.0010 | −0.0003 | 0.0000 |
| 0.00 | 0.0001 | 0.0001 | 0.0001 |
| 0.02 | −0.0010 | −0.0003 | 0.0000 |
| 0.04 | −0.0041 | −0.0013 | −0.0002 |
| 0.06 | −0.0092 | −0.0030 | −0.0005 |
| 0.08 | −0.0163 | −0.0054 | −0.0009 |
| 0.10 | −0.0250 | −0.0082 | −0.0015 |
| 0.12 | −0.0352 | −0.0115 | −0.0022 |
| 0.14 | −0.0466 | −0.0152 | −0.0030 |
| 0.16 | −0.0589 | −0.0190 | −0.0039 |
| 0.18 | −0.0720 | −0.0229 | −0.0049 |
| 0.20 | −0.0854 | −0.0268 | −0.0060 |
| 0.22 | −0.0990 | −0.0304 | −0.0072 |
| 0.24 | −0.1124 | −0.0337 | −0.0084 |

Its rise is its mean move away from the gap at ±0.04 Å⁻¹, and a parabola has m/mₑ = 3.81 eV Å² × k² over that rise. These masses are the fitted series' at this one point, and the next section's average over all the warm carriers.

| Along | Rise (meV) | Mass (mₑ) |
| --- | --- | --- |
| [−1 0 0] | 4.20 | 1.5 |
| [0 0 1] | 1.40 | 4.4 |
| (0.01, 0.99, −0.15) | 0.30 | 20 |

The band at the electrons' edge, in eV from that edge, through k = (0, 0.5, 0):

| Distance (Å⁻¹) | Along (0.00, −1.00, 0.00) | Along [−1 0 0] | Along (0.00, 0.00, 1.00) |
| --- | --- | --- | --- |
| −0.24 | 0.1685 | 0.0666 | 0.0034 |
| −0.22 | 0.1470 | 0.0596 | 0.0031 |
| −0.20 | 0.1256 | 0.0521 | 0.0027 |
| −0.18 | 0.1048 | 0.0443 | 0.0023 |
| −0.16 | 0.0849 | 0.0366 | 0.0019 |
| −0.14 | 0.0664 | 0.0291 | 0.0015 |
| −0.12 | 0.0497 | 0.0220 | 0.0011 |
| −0.10 | 0.0351 | 0.0157 | 0.0008 |
| −0.08 | 0.0228 | 0.0103 | 0.0005 |
| −0.06 | 0.0130 | 0.0059 | 0.0003 |
| −0.04 | 0.0058 | 0.0027 | 0.0001 |
| −0.02 | 0.0015 | 0.0007 | 0.0001 |
| 0.00 | 0.0000 | 0.0000 | 0.0000 |
| 0.02 | 0.0015 | 0.0007 | 0.0001 |
| 0.04 | 0.0058 | 0.0027 | 0.0001 |
| 0.06 | 0.0130 | 0.0059 | 0.0003 |
| 0.08 | 0.0228 | 0.0103 | 0.0005 |
| 0.10 | 0.0351 | 0.0157 | 0.0008 |
| 0.12 | 0.0497 | 0.0220 | 0.0011 |
| 0.14 | 0.0664 | 0.0291 | 0.0015 |
| 0.16 | 0.0849 | 0.0366 | 0.0019 |
| 0.18 | 0.1048 | 0.0443 | 0.0023 |
| 0.20 | 0.1256 | 0.0521 | 0.0027 |
| 0.22 | 0.1470 | 0.0596 | 0.0031 |
| 0.24 | 0.1685 | 0.0666 | 0.0034 |

Its rises and masses are found in the same way.

| Along | Rise (meV) | Mass (mₑ) |
| --- | --- | --- |
| (0.00, −1.00, 0.00) | 5.80 | 1.1 |
| [−1 0 0] | 2.70 | 2.3 |
| (0.00, 0.00, 1.00) | 0.10 | flat |

### Effective masses

The mass that counts for conduction averages over every valley and band that the carriers occupy. With one time τ between collisions, σ = ne²τ/m, so the calculated σ/τ and n give the tensor 1/m without any knowledge of τ.

For holes at 300 K, BoltzTraP2 returned these densities and conductivities, with σ/τ in 10¹⁶ S/(m s):

| Fermi level into the band (eV) | Holes per cm³ | xx | xy | xz | yy | yz | zz |
| --- | --- | --- | --- | --- | --- | --- | --- |
| −0.270 | 1.14×10¹⁶ | 0.0180 | −0.0002 | 0.0002 | 0.0004 | 0.0003 | 0.0024 |
| −0.250 | 2.46×10¹⁶ | 0.0391 | −0.0005 | 0.0005 | 0.0009 | 0.0007 | 0.0052 |
| −0.230 | 5.34×10¹⁶ | 0.0847 | −0.0010 | 0.0010 | 0.0020 | 0.0015 | 0.0113 |
| −0.210 | 1.16×10¹⁷ | 0.1836 | −0.0022 | 0.0022 | 0.0044 | 0.0032 | 0.0244 |
| −0.190 | 2.51×10¹⁷ | 0.3979 | −0.0048 | 0.0047 | 0.0095 | 0.0069 | 0.0530 |
| −0.170 | 5.43×10¹⁷ | 0.8622 | −0.0104 | 0.0102 | 0.0207 | 0.0149 | 0.1148 |
| −0.150 | 1.18×10¹⁸ | 1.8676 | −0.0225 | 0.0221 | 0.0447 | 0.0322 | 0.2485 |
| −0.130 | 2.55×10¹⁸ | 4.0422 | −0.0486 | 0.0479 | 0.0968 | 0.0696 | 0.5375 |
| −0.110 | 5.51×10¹⁸ | 8.7339 | −0.1048 | 0.1032 | 0.2091 | 0.1503 | 1.1598 |
| −0.090 | 1.19×10¹⁹ | 18.8018 | −0.2246 | 0.2211 | 0.4495 | 0.3231 | 2.4895 |
| −0.070 | 2.54×10¹⁹ | 40.1611 | −0.4753 | 0.4678 | 0.9579 | 0.6880 | 5.2850 |
| −0.050 | 5.35×10¹⁹ | 84.4179 | −0.9803 | 0.9635 | 2.0039 | 1.4364 | 10.9683 |

Between those rows, the 1.0×10¹⁷ holes per cm³ of a net doping of 10¹⁷ have this σ/τ, in the same unit:

```
    0.158640    -0.001911     0.001882
   -0.001911     0.003801     0.002734
    0.001882     0.002734     0.021119
```

Dividing by ne²/mₑ = 0.2818, also in that unit, gives 1/m in 1/mₑ:

```
    0.56297    -0.00678     0.00668
   -0.00678     0.01349     0.00970
    0.00668     0.00970     0.07495
```

Its principal masses are 1.8 along [1 0 0], 13 along [0 0 1] and over 30 along (0.01, 0.99, −0.15). The conductivity mass of grains side by side is their harmonic mean, 4.61 mₑ. The Fermi level lies 0.214 eV from the edge, inside the gap, where one parabolic band of free electrons would hold 6.43×10¹⁵ per cm³. The density-of-states mass is therefore (1.00×10¹⁷/6.43×10¹⁵)^(2/3) = 6.23 mₑ.

With four different tenths of the k-points left out of the fit, though never the two at the edges, the conductivity mass is 4.606, 4.605, 4.605 and 4.610. Its largest change, 0.0049 mₑ, is taken as the error from the sampling.

For electrons at 300 K, BoltzTraP2 returned these densities and conductivities, with σ/τ in 10¹⁶ S/(m s):

| Fermi level into the band (eV) | Electrons per cm³ | xx | xy | xz | yy | yz | zz |
| --- | --- | --- | --- | --- | --- | --- | --- |
| −0.250 | 1.22×10¹⁶ | 0.0088 | −0.0001 | 0.0000 | 0.0288 | 0.0001 | 0.0005 |
| −0.230 | 2.64×10¹⁶ | 0.0191 | −0.0001 | 0.0000 | 0.0624 | 0.0003 | 0.0011 |
| −0.210 | 5.72×10¹⁶ | 0.0413 | −0.0003 | 0.0000 | 0.1353 | 0.0006 | 0.0024 |
| −0.190 | 1.24×10¹⁷ | 0.0895 | −0.0007 | 0.0001 | 0.2933 | 0.0013 | 0.0053 |
| −0.170 | 2.69×10¹⁷ | 0.1939 | −0.0015 | 0.0002 | 0.6356 | 0.0028 | 0.0114 |
| −0.150 | 5.82×10¹⁷ | 0.4199 | −0.0032 | 0.0004 | 1.3766 | 0.0061 | 0.0247 |
| −0.130 | 1.26×10¹⁸ | 0.9084 | −0.0067 | 0.0009 | 2.9791 | 0.0132 | 0.0534 |
| −0.110 | 2.72×10¹⁸ | 1.9603 | −0.0137 | 0.0020 | 6.4348 | 0.0284 | 0.1153 |
| −0.090 | 5.86×10¹⁸ | 4.2086 | −0.0263 | 0.0044 | 13.8429 | 0.0605 | 0.2483 |
| −0.070 | 1.25×10¹⁹ | 8.9383 | −0.0416 | 0.0097 | 29.5268 | 0.1260 | 0.5302 |
| −0.050 | 2.63×10¹⁹ | 18.5679 | −0.0234 | 0.0218 | 61.8961 | 0.2520 | 1.1143 |
| −0.030 | 5.37×10¹⁹ | 36.9604 | 0.2137 | 0.0503 | 125.5130 | 0.4653 | 2.2725 |

Between those rows, the 1.0×10¹⁷ electrons per cm³ of a net doping of 10¹⁷ have this σ/τ, in the same unit:

```
    0.0722    -0.0006     0.0001
   -0.0006     0.2366     0.0011
    0.0001     0.0011     0.0042
```

Dividing by ne²/mₑ = 0.2818, also in that unit, gives 1/m in 1/mₑ:

```
    0.256    -0.002     0.000
   -0.002     0.840     0.004
    0.000     0.004     0.015
```

Its principal masses are 1.2 along (0.00, 1.00, 0.00), 3.9 along [1 0 0] and over 30 along (0.00, 0.00, 1.00). The conductivity mass of grains side by side is their harmonic mean, 2.70 mₑ. The Fermi level lies 0.196 eV from the edge, inside the gap, where one parabolic band of free electrons would hold 1.30×10¹⁶ per cm³. The density-of-states mass is therefore (1.00×10¹⁷/1.30×10¹⁶)^(2/3) = 3.89 mₑ.

With four different tenths of the k-points left out of the fit, though never the two at the edges, the conductivity mass is 2.701, 2.697, 2.699 and 2.700. Its largest change, 0.0033 mₑ, is taken as the error from the sampling. BoltzTraP2's four fits and sums, for both carriers, took 11 s on 4 CPUs (AMD EPYC).

Hotter carriers reach further from the edge, where a band is no longer a parabola and other valleys begin:

| Carriers | T (K) | Lightest | Middle | Heaviest | Conductivity mass | Density-of-states mass |
| --- | --- | --- | --- | --- | --- | --- |
| holes | 300 | 1.78 | 13.1 | over 30 | 4.61 | 6.23 |
| holes | 600 | 2.27 | 17.6 | over 30 | 5.87 | 5.19 |
| holes | 900 | 2.90 | 20.2 | over 30 | 7.33 | 4.44 |
| electrons | 300 | 1.19 | 3.90 | over 30 | 2.70 | 3.89 |
| electrons | 600 | 1.53 | 7.63 | over 30 | 3.74 | 3.57 |
| electrons | 900 | 1.95 | 12.4 | over 30 | 4.92 | 3.31 |

### The undoped crystal

A band holds carriers as N = 2(m kT/2πħ²)^(3/2) levels at its edge would, with m the density-of-states mass above. Heat then excites nᵢ = √(N_c N_v) exp(−E_g/2kT) of each kind. The gap is 2.844 + 1.928 = 4.772 eV, with the correction from the dielectric-dependent hybrid of r²SCAN, and is kept at its value for atoms at rest. Hybrids differ in how much exact exchange they mix in, and so in the gap. In the calculation of this polymorph's optics, HSE06 widens it by 3.657 − 2.930 = 0.727 eV. That would multiply nᵢ at 300 K by exp((1.928 − 0.727) eV/2kT), which is about 1.2×10¹⁰, and shows how uncertain nᵢ is.

| T (K) | N_c (per cm³) | N_v (per cm³) | E_g/2kT | nᵢ (per cm³) | Fermi level above the valence top (eV) |
| --- | --- | --- | --- | --- | --- |
| 300 | 1.93×10²⁰ | 3.90×10²⁰ | 92.29 | 2.28×10⁻²⁰ | 2.395 |
| 600 | 4.79×10²⁰ | 8.40×10²⁰ | 46.14 | 5.78 | 2.400 |
| 900 | 7.86×10²⁰ | 1.22×10²¹ | 30.76 | 4.27×10⁷ | 2.403 |

### Limits

A mass's error bar is its largest change when a tenth of the k-points is left out of the fit. That covers the sampling alone, and not the functional or the model. Along [1 0 0] and (0.00, 0.00, 1.00) the electrons' mass is over 3, so their motion that way would be by hopping, and band transport's values along it aren't to be believed. Spin–orbit coupling is left out of F3-1, though heavy elements make up much of a band edge in the run that relaxed the cell, so that side's mass is uncertain. No Boltzmann mobility is given for holes. The holes' conductivity mass is over 3 electron masses, so they would go only about an atomic spacing between collisions, and band transport doesn't describe them. No Boltzmann mobility is given for electrons. It would need the static permittivity and the elastic constants of this cell from DFT. Whether the crystal can be doped is a question for its defects.

## Thermoelectric transport in YScAl16Hg2O28 (F3)

The bands are VASP's, in r²SCAN, with a Hubbard U where the polymorph has one.

The values are those of state F3-1, which stands for the polymorph. The bands, and any rates of scattering, are those of the calculation of the carriers.

### From the bands alone

The Seebeck coefficient S is the mean entropy that a carrier takes with it, over its charge. It depends on how the time between collisions changes with energy, and not on its size, so with few carriers, all of one kind, the bands nearly settle it. Rigid bands are filled to each doping. Two simple models show how much it hangs on the scattering: one time for all carriers, and a rate in proportion to the density of states, as sound waves give. σ/τ is the conductivity for each second of that one time. A mean S is tr(σS)/tr σ, in which each direction counts by its conductivity, so off-diagonal terms can put it outside the three entries shown. The second model's rate can turn the sign of S, which is that model's doing and no prediction. Where heat excites about as many carriers as the doping gives, electrons and holes cancel in S, which then hangs on the gap and on the ratio of their times.

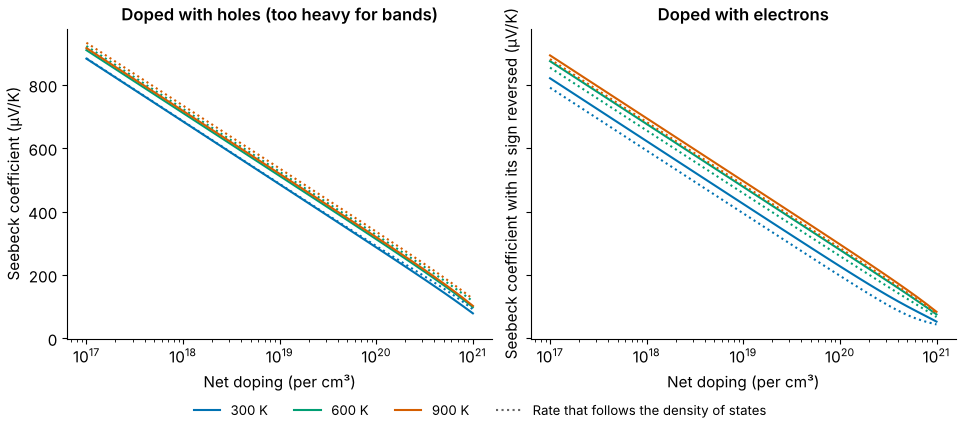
The Seebeck coefficient of YScAl16Hg2O28 (F3) from its bands alone, for grains side by side. Solid lines give every carrier the same time between collisions, and dotted ones a rate of scattering in proportion to the density of states. Where the carriers are too heavy for bands, the values are only formal.

With holes, which are too heavy for band transport, so that these are formal values, BoltzTraP2's sums give the following, with S in μV/K:

| T (K) | Net doping per cm³ | Fermi level into the band (eV) | S xx | S yy | S zz | Mean S | Mean S in the second model | σ/τ (S/(m s)) |
| --- | --- | --- | --- | --- | --- | --- | --- | --- |
| 300 | 10¹⁷ | −0.214 | +887 | +904 | +854 | +883 | +884 | 6.12×10¹⁴ |
| 300 | 3×10¹⁷ | −0.185 | +792 | +810 | +759 | +788 | +789 | 1.84×10¹⁵ |
| 300 | 10¹⁸ | −0.154 | +688 | +706 | +655 | +685 | +685 | 6.12×10¹⁵ |
| 300 | 3×10¹⁸ | −0.126 | +593 | +612 | +561 | +590 | +591 | 1.83×10¹⁶ |
| 300 | 10¹⁹ | −0.094 | +490 | +508 | +457 | +486 | +487 | 6.11×10¹⁶ |
| 300 | 3×10¹⁹ | −0.066 | +395 | +415 | +362 | +391 | +393 | 1.83×10¹⁷ |
| 300 | 10²⁰ | −0.033 | +290 | +315 | +260 | +287 | +291 | 6.03×10¹⁷ |
| 300 | 3×10²⁰ | +0.001 | +192 | +230 | +168 | +191 | +200 | 1.75×10¹⁸ |
| 300 | 10²¹ | +0.055 | +76 | +155 | +89 | +79 | +92 | 5.15×10¹⁸ |
| 600 | 10¹⁷ | −0.467 | +906 | +977 | +923 | +910 | +923 | 4.80×10¹⁴ |
| 600 | 3×10¹⁷ | −0.410 | +811 | +882 | +828 | +815 | +828 | 1.44×10¹⁵ |
| 600 | 10¹⁸ | −0.348 | +707 | +779 | +724 | +711 | +724 | 4.80×10¹⁵ |
| 600 | 3×10¹⁸ | −0.291 | +613 | +684 | +629 | +617 | +630 | 1.44×10¹⁶ |
| 600 | 10¹⁹ | −0.229 | +509 | +580 | +526 | +513 | +526 | 4.79×10¹⁶ |
| 600 | 3×10¹⁹ | −0.171 | +414 | +486 | +431 | +418 | +431 | 1.43×10¹⁷ |
| 600 | 10²⁰ | −0.107 | +309 | +382 | +328 | +313 | +327 | 4.73×10¹⁷ |
| 600 | 3×10²⁰ | −0.044 | +210 | +286 | +235 | +215 | +230 | 1.37×10¹⁸ |
| 600 | 10²¹ | +0.042 | +90 | +174 | +135 | +99 | +117 | 3.97×10¹⁸ |
| 900 | 10¹⁷ | −0.730 | +910 | +974 | +940 | +916 | +933 | 3.85×10¹⁴ |
| 900 | 3×10¹⁷ | −0.645 | +816 | +879 | +845 | +822 | +838 | 1.15×10¹⁵ |
| 900 | 10¹⁸ | −0.551 | +712 | +775 | +741 | +718 | +735 | 3.84×10¹⁵ |
| 900 | 3×10¹⁸ | −0.466 | +617 | +681 | +647 | +623 | +640 | 1.15×10¹⁶ |
| 900 | 10¹⁹ | −0.372 | +513 | +577 | +543 | +519 | +536 | 3.84×10¹⁶ |
| 900 | 3×10¹⁹ | −0.286 | +418 | +482 | +448 | +424 | +441 | 1.15×10¹⁷ |
| 900 | 10²⁰ | −0.191 | +313 | +377 | +344 | +319 | +337 | 3.78×10¹⁷ |
| 900 | 3×10²⁰ | −0.099 | +214 | +279 | +248 | +221 | +239 | 1.09×10¹⁸ |
| 900 | 10²¹ | +0.021 | +94 | +159 | +136 | +102 | +125 | 3.12×10¹⁸ |

With four different tenths of the k-points left out of the fit, the mean S at 300 K and 10¹⁹ holes per cm³ is +486.0, +486.0, +486.0 and +486.1.

With electrons, BoltzTraP2's sums give the following, with S in μV/K:

| T (K) | Net doping per cm³ | Fermi level into the band (eV) | S xx | S yy | S zz | Mean S | Mean S in the second model | σ/τ (S/(m s)) |
| --- | --- | --- | --- | --- | --- | --- | --- | --- |
| 300 | 10¹⁷ | −0.196 | −787 | −831 | −855 | −821 | −791 | 1.04×10¹⁵ |
| 300 | 3×10¹⁷ | −0.167 | −693 | −736 | −760 | −726 | −697 | 3.13×10¹⁵ |
| 300 | 10¹⁸ | −0.136 | −589 | −632 | −657 | −622 | −593 | 1.04×10¹⁶ |
| 300 | 3×10¹⁸ | −0.107 | −494 | −538 | −562 | −528 | −498 | 3.13×10¹⁶ |
| 300 | 10¹⁹ | −0.076 | −390 | −434 | −459 | −424 | −395 | 1.04×10¹⁷ |
| 300 | 3×10¹⁹ | −0.046 | −295 | −340 | −366 | −330 | −300 | 3.09×10¹⁷ |
| 300 | 10²⁰ | −0.011 | −189 | −238 | −266 | −228 | −198 | 1.00×10¹⁸ |
| 300 | 3×10²⁰ | +0.028 | −90 | −149 | −184 | −138 | −108 | 2.76×10¹⁸ |
| 300 | 10²¹ | +0.096 | +27 | −58 | −112 | −53 | −44 | 6.85×10¹⁸ |
| 600 | 10¹⁷ | −0.438 | −829 | −882 | −939 | −875 | −855 | 7.54×10¹⁴ |
| 600 | 3×10¹⁷ | −0.381 | −734 | −787 | −845 | −780 | −760 | 2.26×10¹⁵ |
| 600 | 10¹⁸ | −0.319 | −631 | −683 | −741 | −677 | −656 | 7.53×10¹⁵ |
| 600 | 3×10¹⁸ | −0.262 | −536 | −589 | −646 | −582 | −561 | 2.26×10¹⁶ |
| 600 | 10¹⁹ | −0.200 | −432 | −485 | −543 | −478 | −458 | 7.51×10¹⁶ |
| 600 | 3×10¹⁹ | −0.142 | −337 | −390 | −448 | −383 | −363 | 2.24×10¹⁷ |
| 600 | 10²⁰ | −0.077 | −232 | −286 | −345 | −280 | −260 | 7.29×10¹⁷ |
| 600 | 3×10²⁰ | −0.011 | −133 | −190 | −252 | −184 | −167 | 2.05×10¹⁸ |
| 600 | 10²¹ | +0.083 | −19 | −78 | −146 | −76 | −67 | 5.36×10¹⁸ |
| 900 | 10¹⁷ | −0.696 | −854 | −897 | −951 | −893 | −881 | 5.72×10¹⁴ |
| 900 | 3×10¹⁷ | −0.610 | −759 | −802 | −857 | −798 | −787 | 1.72×10¹⁵ |
| 900 | 10¹⁸ | −0.517 | −655 | −698 | −753 | −695 | −683 | 5.72×10¹⁵ |
| 900 | 3×10¹⁸ | −0.432 | −561 | −603 | −658 | −600 | −588 | 1.72×10¹⁶ |
| 900 | 10¹⁹ | −0.338 | −457 | −500 | −554 | −496 | −484 | 5.71×10¹⁶ |
| 900 | 3×10¹⁹ | −0.252 | −362 | −405 | −459 | −401 | −390 | 1.70×10¹⁷ |
| 900 | 10²⁰ | −0.156 | −257 | −300 | −355 | −297 | −286 | 5.56×10¹⁷ |
| 900 | 3×10²⁰ | −0.062 | −159 | −202 | −258 | −199 | −190 | 1.57×10¹⁸ |
| 900 | 10²¹ | +0.063 | −45 | −85 | −141 | −84 | −79 | 4.17×10¹⁸ |

With four different tenths of the k-points left out of the fit, the mean S at 300 K and 10¹⁹ electrons per cm³ is −424.2, −424.2, −424.2 and −424.2.

### Limits

The error bar on a Seebeck coefficient from the bands alone is its largest change when a tenth of the k-points is left out of the fit. That covers the sampling alone, and not the functional or the model. Along [1 0 0] and (0.00, 0.00, 1.00) the electrons' mass is over 3, so their motion that way would be by hopping, and band transport's values along it aren't to be believed. Spin–orbit coupling is left out of F3-1, though heavy elements make up much of a band edge in the run that relaxed the cell, so that side's mass is uncertain. No power factor is given for holes. The holes' conductivity mass is over 3 electron masses, so they would go only about an atomic spacing between collisions, and band transport doesn't describe them. No power factor is given for electrons. It would need the static permittivity and the elastic constants of this cell from DFT. The holes are so heavy that they may hop, and the Seebeck coefficient of a band then doesn't apply. The bands are taken as rigid, and as they are at 0 K. Whether the crystal can be doped so far, or survives these temperatures, isn't decided here.
